# Simulated properties of Mn2NiHgO6, polymorph S2 (part 2 of 2)

The nominal charges in Mn2NiHgO6 are Mn +4, Ni +2, Hg +2 and O -2. A structure search gave the polymorphs and their orderings their names. “The learned potential” is the interatomic potential of that search. PET-MAD and PET-OMat are open learned potentials, and are named wherever they're used. These logs supplement a report on the compound, whose other calculations supply the inputs that aren't derived here.

S2, an ordered state, as relaxed in r²SCAN+rVV10 with no U, in fractional coordinates:
R-3c; a 4.998, b 4.998, c 58.257, α 90.0, β 90.0, γ 120.0
Mn 12c 0.000 0.000 0.463
Mn 12c 0.333 0.667 0.373
Ni 12c 0.667 0.333 0.495
Hg 12c 0.000 0.000 0.408
O 36f 0.304 0.986 0.187
O 36f 0.399 0.010 0.390
Mn has 6 O at 1.85–1.93 Å; Ni has 6 O at 1.99–2.13 Å; Hg has 6 O at 2.22–2.56 Å.
By those neighbours, the Mn polyhedra share edges with one another and form sheets; the Ni polyhedra share edges with one another and form sheets; the Hg polyhedra share edges with one another and form sheets. All the bonds between cations and anions together form a three-dimensional network.

A calculation below may use another cell or other axes, or relax the structure again.

## Dopants and hydrogen in polymorph S2 of Mn₂NiHgO₆

### The set-up

A dopant is useful if it takes a site as an ion of another charge, and leaves its spare electron or hole in a band. For each of the crystal's ions, the ion of one charge more or less that is nearest to it in tabulated radius, from a list of common dopants, was tried where one was near enough. Hydrogen, which gets into most crystals, was put between the sites.

The supercell of 120 atoms, the settings of VASP's r²SCAN+rVV10+U, the formation energy and the crystal's chemical potentials are those of the native point defects. There the perfect cell's energy was −1637.9310 eV, and the band edges gave E_v = 3.907 eV and a gap of 1.64 eV.

### The dopants' chemical potentials

Each dopant is as rich as it can be without forming its pure element, or one of a few of its binaries with the crystal's elements. Unlike the crystal's own competing phases, these keep their calculated energies. Its other compounds weren't calculated, and any that form first would raise its formation energy, so these values favour dissolving it. The transition levels don't depend on that. A substitute was tried ionised and neutral, and with one more carrier if the neutral one kept its first, since two carriers together can be cheaper than one.

VASP's last line for each pure dopant is this, with the cell that it's for.

```
Na1     1 F= -.32843967E+01 E0= -.32835532E+01  d E =-.168686E-02
Al1     1 F= -.66687393E+01 E0= -.66677537E+01  d E =-.197128E-02
La2     1 F= -.59036755E+02 E0= -.59027918E+02  d E =-.176738E-01
Sc2     1 F= -.22176617E+02 E0= -.22167496E+02  d E =-.182422E-01
N8      1 F= -.71353963E+02 E0= -.71353963E+02  d E =-.110970E-37
F4      1 F= -.11426469E+02 E0= -.11426469E+02  d E =-.148604E-58
H2      1 F= -.68199768E+01 E0= -.68199768E+01  d E =-.303716E-40
```

So for each atom they have −3.2836 eV for Na, −6.6678 eV for Al, −29.5140 eV for La, −11.0837 eV for Sc, −8.9192 eV for N, −2.8566 eV for F and −3.4100 eV for H.

For the binaries it printed these.

```
O1Na2       1 F= -.16565079E+02 E0= -.16565079E+02  d E =-.131667E-28
Na6O6       1 F= -.69383817E+02 E0= -.69383817E+02  d E =-.191874E-36
Na4O8       1 F= -.69352452E+02 E0= -.69300272E+02  d E =-.104358E+00  mag=     4.0000
O6Al4       1 F= -.95180504E+02 E0= -.95180504E+02  d E =-.672310E-20
La2O3       1 F= -.95201155E+02 E0= -.95201155E+02  d E =-.177122E-37
Sc4O6       1 F= -.11761261E+03 E0= -.11761261E+03  d E =-.346371E-43
Mn1N1       1 F= -.23711040E+02 E0= -.23710992E+02  d E =-.958061E-04  mag=     3.9259
Mn3N2       1 F= -.60696736E+02 E0= -.60696616E+02  d E =-.239207E-03  mag=    11.3205
Mn4F16      1 F= -.14884717E+03 E0= -.14884717E+03  d E =-.241051E-17  mag=    12.0000
Mn2F6       1 F= -.67063195E+02 E0= -.67063195E+02  d E =-.853474E-52  mag=     8.0000
Mn2F4       1 F= -.56997276E+02 E0= -.56997276E+02  d E =-.197123E-83  mag=    10.0000
Ni2F4       1 F= -.47193186E+02 E0= -.47193186E+02  d E =-.207567E-12  mag=     4.0000
Ni2F6       1 F= -.53290538E+02 E0= -.53290538E+02  d E =-.587264E-14  mag=     6.0000
Hg1F2       1 F= -.59573662E+02 E0= -.59573662E+02  d E =-.109652E-14
Hg2F2       1 F= -.10915494E+03 E0= -.10915494E+03  d E =-.920811E-14
Ni2H4       1 F= -.33309316E+02 E0= -.33306100E+02  d E =-.643279E-02
H8O4        1 F= -.62948290E+02 E0= -.62948290E+02  d E =-.252771E-42
```

A binary D_m X_n with a formation energy ΔH from the pure elements allows at most Δμ(D) = (ΔH − n Δμ(X))/m.

| Binary | ΔH (eV for its formula) | Most Δμ of the dopant, O-rich (eV) | Most Δμ of the dopant, O-poor (eV) |
|---|---|---|---|
| Na₂O | −4.32 | −2.18 | −1.74 |
| NaO | −2.60 | −2.63 | −1.76 |
| NaO₂ | −2.69 | −2.75 | −0.99 |
| Al₂O₃ | −17.23 | −8.66 | −7.34 |
| La₂O₃ | −19.15 | −9.62 | −8.30 |
| Sc₂O₃ | −19.61 | −9.85 | −8.53 |
| MnN | −1.87 | 4.75 | 3.00 |
| Mn₃N₂ | −4.10 | 7.88 | 5.25 |
| MnF₄ | −12.87 | −1.56 | −2.00 |
| MnF₃ | −12.04 | −1.81 | −2.39 |
| MnF₂ | −9.87 | −1.62 | −2.50 |
| NiF₂ | −8.11 | −2.13 | −2.57 |
| NiF₃ | −8.31 | −1.49 | −1.78 |
| HgF₂ | −4.80 | −1.98 | −2.42 |
| HgF | −2.66 | −1.82 | −2.69 |
| NiH₂ | −0.06 | 1.89 | 1.45 |
| H₂O | −3.24 | −1.63 | −1.20 |

The lowest limit counts, and the pure element's is 0.

| Dopant | Δμ, O-rich (eV) | Δμ, O-poor (eV) |
|---|---|---|
| Na | −2.75, by NaO₂ | −1.76, by NaO |
| Al | −8.66, by Al₂O₃ | −7.34, by Al₂O₃ |
| La | −9.62, by La₂O₃ | −8.30, by La₂O₃ |
| Sc | −9.85, by Sc₂O₃ | −8.53, by Sc₂O₃ |
| N | 0.00, by N | 0.00, by N |
| F | −2.13, by NiF₂ | −2.69, by HgF |
| H | −1.63, by H₂O | −1.20, by H₂O |

### Choosing each dopant's site

Each was first relaxed on every distinct site, neutral, in the potential PET-MAD, which returned these energies in eV. A star marks a relaxation that hadn't ended. An element's distinct sites are numbered, and so are the voids between the atoms, the widest first.

| Dopant | Sites |
|---|---|
| Na-on-Hg substitute | Hg1 −865.479 |
| Al-on-Mn substitute | Mn1 −859.345; Mn2 −859.075 |
| La-on-Hg substitute | Hg1 −873.994 |
| Sc-on-Ni substitute | Ni1 −866.776 |
| N-on-O substitute | O1 −862.214; O2 −862.123 |
| F-on-O substitute | O1 −858.990; O2 −859.212 |
| H interstitial | void 1 −863.627; void 2 −863.870; void 3 −865.280; void 4 −864.438; void 5 −865.290; void 6 −865.267; void 7 −864.425; void 8 −865.288 |

Together these 17 relaxations took 2 min of wall time on 60 CPU cores.

### The dopants, one by one

Each cell's orbitals, correction and error bar are found as for the native defects.

#### The Na-on-Hg substitute, on site Hg1

##### Charge 0

VASP printed this energy after each step of the relaxation, in eV, and then these last iterations.

```
   1 F= -.15933404E+04 E0= -.15933364E+04  d E =-.807728E-02  mag=    95.0011
   1 F= -.15938533E+04 E0= -.15938486E+04  d E =-.159385E+04  mag=    95.0027
   2 F= -.15942242E+04 E0= -.15942193E+04  d E =-.159422E+04  mag=    94.9973
   3 F= -.15942535E+04 E0= -.15942483E+04  d E =-.159425E+04  mag=    94.9984
   4 F= -.15942651E+04 E0= -.15942599E+04  d E =-.159427E+04  mag=    94.9983
   5 F= -.15942662E+04 E0= -.15942611E+04  d E =-.159427E+04  mag=    94.9997
   6 F= -.15942669E+04 E0= -.15942617E+04  d E =-.159427E+04  mag=    95.0010
   7 F= -.15942665E+04 E0= -.15942612E+04  d E =-.159427E+04  mag=    95.0005
   8 F= -.15942639E+04 E0= -.15942585E+04  d E =-.159426E+04  mag=    94.9996
   9 F= -.15942622E+04 E0= -.15942567E+04  d E =-.159426E+04  mag=    95.0017
  10 F= -.15942614E+04 E0= -.15942561E+04  d E =-.159426E+04  mag=    94.9997
  11 F= -.15942684E+04 E0= -.15942630E+04  d E =-.159427E+04  mag=    94.9989
  12 F= -.15942685E+04 E0= -.15942632E+04  d E =-.159427E+04  mag=    94.9988
   1 F= -.15942688E+04 E0= -.15942634E+04  d E =-.106186E-01  mag=    95.0000

       N       E                     dE             d eps       ncg     rms          rms(c)
...
DAV:   4    -0.159427694600E+04    0.41016E-01   -0.25990E-01  3696   0.153E+00    0.180E+00
DAV:   5    -0.159429055438E+04   -0.13608E-01   -0.21063E-01  3064   0.150E+00    0.100E+00
DAV:   6    -0.159427349954E+04    0.17055E-01   -0.54442E-02  3632   0.115E+00    0.734E-01
DAV:   7    -0.159426871014E+04    0.47894E-02   -0.40717E-02  3176   0.689E-01    0.723E-01
DAV:   8    -0.159426895765E+04   -0.24751E-03   -0.19360E-02  3064   0.538E-01    0.276E-01
DAV:   9    -0.159426875754E+04    0.20010E-03   -0.19581E-03  2528   0.136E-01
   1 F= -.15942688E+04 E0= -.15942634E+04  d E =-.106186E-01  mag=    95.0000

  free  energy   TOTEN  =     -1594.26875754 eV
  energy  without entropy=    -1594.25813895  energy(sigma->0) =    -1594.26344824
```

It started from PET-MAD's structure, with the bonds round one or two ions bent to hold the extra charge, slightly shaken. In 14 steps F fell by 0.93 eV, E0 ended at −1594.2634 eV, and the largest force ended at 0.093 eV/Å. The cell's moment is 95.00 μB, against 96.00 without the defect. The relaxation and the second sampling of k took 82 min of wall time on 16 CPU cores.

Its atoms are O 1 to 72, Na 73, Mn 74 to 97, Ni 98 to 109 and Hg 110 to 120. These are the relaxed atoms nearest to the defect, and any others that moved far, with the moments that VASP found in their spheres.

| Atom | From the defect (Å) | Offset x, y, z (Å) | Moved (Å) | Moment (μB) |
|---|---|---|---|---|
| Na73 (the defect's) | 0.00 | 0.00 0.00 0.00 | 0.05 | 0.01 |
| O11 | 2.21 | −0.91 −1.69 −1.10 | 0.05 | −0.04 |
| O31 | 2.22 | 1.93 0.07 −1.10 | 0.06 | −0.04 |
| O34 | 2.23 | −1.02 1.65 −1.10 | 0.04 | −0.04 |
| O32 | 2.47 | −0.48 1.39 1.98 | 0.05 | −0.04 |
| O9 | 2.48 | −0.96 −1.15 1.98 | 0.05 | −0.04 |
| O36 | 2.49 | 1.48 −0.30 1.98 | 0.06 | −0.04 |
| Hg118 | 2.95 | −2.41 1.41 0.93 | 0.09 | 0.04 |
| Hg114 | 2.96 | 2.45 1.38 0.93 | 0.10 | 0.03 |
| Hg111 | 2.98 | −0.01 −2.83 0.93 | 0.08 | 0.04 |
| Mn82 | 3.15 | 0.02 −0.02 3.15 | 0.04 | 3.09 |
| O58 | 3.21 | 1.48 −2.64 −1.08 | 0.01 | −0.04 |
| O55 | 3.22 | −3.03 0.06 −1.07 | 0.02 | −0.04 |
| O35 | 3.23 | 1.56 2.62 −1.08 | 0.01 | −0.04 |

VASP's levels round the last filled one were these, in eV.

```
 spin component 1
 k-point     1 :       0.1470   -0.3550    0.4170
  band No.  band energies     occupation
    544       3.6802      1.00000
    545       3.7203      1.00000
    546       3.7569      1.00000
    547       3.7708      1.00000
    548       3.7808      1.00000
    549       3.8478      0.63631
    550       3.8577      0.36369
    551       5.4693      0.00000
    552       5.4938      0.00000
    553       5.5915      0.00000
    554       5.6167      0.00000
    555       5.6893      0.00000
 spin component 2
 k-point     1 :       0.1470   -0.3550    0.4170
  band No.  band energies     occupation
    449       3.0296      1.00000
    450       3.0583      1.00000
    451       3.0890      1.00000
    452       3.1157      1.00000
    453       3.1290      1.00000
    454       3.1598      1.00000
    455       5.7156      0.00000
    456       5.7267      0.00000
    457       5.7531      0.00000
    458       5.9319      0.00000
    459       5.9654      0.00000
    460       6.2247      0.00000
```

The mean potential at the atoms differs from the perfect cell's so that +0.073 eV is added to each, and the perfect cell's highest filled level, 3.901 eV, is taken away. The shares are from VASP's projections on the atoms.

| Spin | Band | Level (eV) | Filling | Atoms spanned | Largest shares |
|---|---|---|---|---|---|
| up | 549 | 0.02 | 0.64 | 85.6 | O51 3% |
| up | 550 | 0.03 | 0.36 | 71.5 | O30 3%, O50 3%, O54 3% |
| down | 454 | −0.67 | 1.00 | 55.2 | O35 5%, Ni107 5%, O33 4% |
| down | 455 | 1.89 | 0.00 | 27 | Hg120 6%, Hg113 6%, Hg112 5% |

The orbital that holds the hole, or part of it, spans 85.6 atoms and lies near the valence band's edge, so the hole has gone to the band. From this start the defect doesn't localise that carrier, so this isn't counted as a charge state of its own. The carrier is taken as free, which leaves out any weaker binding.

##### Charge −1

VASP printed this energy after each step of the relaxation, in eV, and then these last iterations.

```
   1 F= -.15900209E+04 E0= -.15900209E+04  d E =-.223038E-18  mag=    96.0009
   1 F= -.15902157E+04 E0= -.15902157E+04  d E =-.159022E+04  mag=    95.9953
   2 F= -.15903776E+04 E0= -.15903776E+04  d E =-.159038E+04  mag=    95.9900
   3 F= -.15903872E+04 E0= -.15903872E+04  d E =-.159039E+04  mag=    96.0004
   4 F= -.15903931E+04 E0= -.15903931E+04  d E =-.159039E+04  mag=    95.9986
   5 F= -.15903899E+04 E0= -.15903899E+04  d E =-.159039E+04  mag=    96.0025
   6 F= -.15903914E+04 E0= -.15903914E+04  d E =-.159039E+04  mag=    95.9986
   7 F= -.15903812E+04 E0= -.15903812E+04  d E =-.159038E+04  mag=    96.0044
   8 F= -.15903936E+04 E0= -.15903936E+04  d E =-.159039E+04  mag=    96.0004
   9 F= -.15903918E+04 E0= -.15903918E+04  d E =-.159039E+04  mag=    95.9997
  10 F= -.15903949E+04 E0= -.15903949E+04  d E =-.159039E+04  mag=    95.9982
  11 F= -.15903943E+04 E0= -.15903943E+04  d E =-.159039E+04  mag=    96.0003
  12 F= -.15903946E+04 E0= -.15903946E+04  d E =-.159039E+04  mag=    95.9995
   1 F= -.15903913E+04 E0= -.15903913E+04  d E =-.108011E-36  mag=    96.0000

       N       E                     dE             d eps       ncg     rms          rms(c)
...
DAV:   9    -0.159039541376E+04    0.11661E-02   -0.87018E-03  3304   0.200E-01    0.694E-01
DAV:  10    -0.159039288042E+04    0.25333E-02   -0.13114E-02  3376   0.363E-01    0.354E-01
DAV:  11    -0.159039197843E+04    0.90199E-03   -0.49790E-03  2760   0.253E-01    0.248E-01
DAV:  12    -0.159039132166E+04    0.65678E-03   -0.43350E-03  2640   0.171E-01    0.163E-01
DAV:  13    -0.159039135037E+04   -0.28716E-04   -0.46427E-03  2848   0.127E-01    0.136E-01
DAV:  14    -0.159039130775E+04    0.42623E-04   -0.48492E-04  1448   0.920E-02
   1 F= -.15903913E+04 E0= -.15903913E+04  d E =-.108011E-36  mag=    96.0000

  free  energy   TOTEN  =     -1590.39130775 eV
  energy  without entropy=    -1590.39130775  energy(sigma->0) =    -1590.39130775
```

At this charge every ion could keep its nominal one. It started from the perfect crystal's positions, slightly shaken. In 14 steps F fell by 0.37 eV, E0 ended at −1590.3913 eV, and the largest force ended at 0.176 eV/Å. The cell's moment is 96.00 μB, against 96.00 without the defect. The relaxation and the second sampling of k took 80 min of wall time on 16 CPU cores.

Its atoms are O 1 to 72, Na 73, Mn 74 to 97, Ni 98 to 109 and Hg 110 to 120. These are the relaxed atoms nearest to the defect, and any others that moved far, with the moments that VASP found in their spheres.

| Atom | From the defect (Å) | Offset x, y, z (Å) | Moved (Å) | Moment (μB) |
|---|---|---|---|---|
| Na73 (the defect's) | 0.00 | 0.00 0.00 0.00 | 0.06 | 0.01 |
| O31 | 2.21 | 1.92 0.07 −1.10 | 0.06 | −0.03 |
| O11 | 2.22 | −0.91 −1.69 −1.10 | 0.06 | −0.03 |
| O34 | 2.22 | −1.02 1.63 −1.10 | 0.04 | −0.03 |
| O32 | 2.46 | −0.48 1.39 1.97 | 0.05 | −0.03 |
| O36 | 2.49 | 1.48 −0.30 1.97 | 0.06 | −0.03 |
| O9 | 2.49 | −0.96 −1.16 1.98 | 0.04 | −0.03 |
| Hg118 | 2.95 | −2.42 1.41 0.91 | 0.09 | 0.04 |
| Hg114 | 2.95 | 2.46 1.37 0.91 | 0.10 | 0.04 |
| Hg111 | 2.98 | −0.02 −2.83 0.91 | 0.09 | 0.04 |
| Mn82 | 3.13 | 0.01 −0.03 3.13 | 0.05 | 3.09 |
| O35 | 3.22 | 1.55 2.61 −1.08 | 0.02 | −0.03 |
| O58 | 3.22 | 1.48 −2.65 −1.09 | 0.01 | −0.03 |
| O55 | 3.22 | −3.04 0.05 −1.08 | 0.02 | −0.03 |

VASP's levels round the last filled one were these, in eV.

```
 spin component 1
 k-point     1 :       0.1470   -0.3550    0.4170
  band No.  band energies     occupation
    545       3.7247      1.00000
    546       3.7711      1.00000
    547       3.7829      1.00000
    548       3.8089      1.00000
    549       3.8780      1.00000
    550       3.8874      1.00000
    551       5.4579      0.00000
    552       5.4802      0.00000
    553       5.5913      0.00000
    554       5.6108      0.00000
    555       5.7214      0.00000
    556       5.7329      0.00000
 spin component 2
 k-point     1 :       0.1470   -0.3550    0.4170
  band No.  band energies     occupation
    449       3.0884      1.00000
    450       3.1194      1.00000
    451       3.1474      1.00000
    452       3.1827      1.00000
    453       3.2115      1.00000
    454       3.2317      1.00000
    455       5.6996      0.00000
    456       5.7080      0.00000
    457       5.7391      0.00000
    458       5.9844      0.00000
    459       6.0229      0.00000
    460       6.2057      0.00000
```

The mean potential at the atoms differs from the perfect cell's so that +0.040 eV is added to each, and the perfect cell's highest filled level, 3.901 eV, is taken away. The shares are from VASP's projections on the atoms.

| Spin | Band | Level (eV) | Filling | Atoms spanned | Largest shares |
|---|---|---|---|---|---|
| up | 550 | 0.03 | 1.00 | 53.7 | O30 4%, O50 4%, O54 4% |
| up | 551 | 1.60 | 0.00 | 40.1 | Mn95 5%, Mn88 5%, Mn80 5% |
| down | 454 | −0.63 | 1.00 | 33.9 | Ni107 8%, O35 8%, O54 5% |
| down | 455 | 1.84 | 0.00 | 27.2 | Hg120 6%, Hg112 6%, Hg113 5% |

VASP's potentials at the atoms were these, in eV.

```
       1 -74.1737       2 -73.7705       3 -73.8063       4 -74.0156       5 -74.0222
       6 -73.9532       7 -74.1966       8 -74.2186       9 -74.1573      10 -74.1847
      11 -73.7184      12 -74.1947      13 -74.1069      14 -74.1793      15 -74.1552
      16 -74.1455      17 -74.1296      18 -73.9765      19 -74.4708      20 -74.4382
      21 -74.4656      22 -74.4783      23 -74.4822      24 -74.4649      25 -74.1790
      26 -73.9393      27 -73.9629      28 -73.9698      29 -74.0408      30 -73.9292
      31 -73.7112      32 -74.1249      33 -74.2322      34 -73.7305      35 -74.1788
      36 -74.1444      37 -74.1175      38 -74.1789      39 -74.1552      40 -74.1303
      41 -74.1189      42 -74.0008      43 -74.4718      44 -74.4458      45 -74.4646
      46 -74.4827      47 -74.4813      48 -74.4679      49 -74.1782      50 -73.9060
      51 -73.9377      52 -73.9956      53 -73.9926      54 -73.7938      55 -74.1828
      56 -74.2256      57 -74.2324      58 -74.1656      59 -74.1925      60 -74.2160
      61 -74.1065      62 -74.1680      63 -74.1578      64 -74.1246      65 -74.1223
      66 -74.0323      67 -74.4733      68 -74.4466      69 -74.4607      70 -74.4782
      71 -74.4835      72 -74.4657      73 -47.3516      74 -76.8121      75 -76.6648
      76 -76.5289      77 -76.6539      78 -76.9451      79 -76.9870      80 -76.8581
      81 -76.8252      82 -76.7582      83 -76.6668      84 -76.5314      85 -76.6509
      86 -76.9454      87 -76.9848      88 -76.8596      89 -76.8214      90 -76.7889
      91 -76.6708      92 -76.5242      93 -76.6589      94 -76.9476      95 -76.9862
      96 -76.8578      97 -76.8159      98 -92.2266      99 -92.1790     100 -92.1491
     101 -92.2438     102 -92.2278     103 -92.1419     104 -92.1489     105 -92.2435
     106 -92.2303     107 -92.1039     108 -92.1528     109 -92.2448     110 -43.0785
     111 -43.0105     112 -43.3588     113 -43.3548     114 -43.0045     115 -43.3600
     116 -43.3539     117 -43.0323     118 -43.0064     119 -43.3592     120 -43.3556
```

The point-charge model gives +0.076 eV for the images. Beyond 4.33 Å the 90 far atoms' potentials differ from the model's by +0.040 V, with a scatter of 0.049 V. So E_corr = 0.076 − (−1)(0.040) = +0.116 eV.

E_defect − E_perfect = −1590.3913 − (−1637.9310) = 47.540 eV.

With the second sampling of k the same atoms gave this.

```
   1 F= -.15903918E+04 E0= -.15903918E+04  d E =-.211522E-11  mag=    96.0023
```

There the difference is −1590.3918 − (−1637.9315) = 47.540 eV. The error bar is √(0.000² + 0.049² + 0.007²), which is rounded to 0.05 eV.

Against the pure elements, with E_F = 0, E_f = 47.540 + (0.116) + (−49.057) − (−3.284) + (−1)(3.907) = −2.03 ± 0.05 eV. It becomes −2.03 + (−0.85) − (−2.75) = −0.13 eV when O-rich and −2.03 + (0.03) − (−1.76) = −0.24 eV when O-poor.

##### Its transition levels

Only charge −1 counts as a state of its own, so no level is found.

#### The Al-on-Mn substitute, on site Mn1

##### Charge 0

VASP printed this energy after each step of the relaxation, in eV, and then these last iterations.

```
   1 F= -.16317577E+04 E0= -.16317577E+04  d E =-.258075E-06  mag=    91.9999
   1 F= -.16324275E+04 E0= -.16324275E+04  d E =-.163243E+04  mag=    92.0284
   2 F= -.16327508E+04 E0= -.16327506E+04  d E =-.163275E+04  mag=    91.9807
   3 F= -.16327818E+04 E0= -.16327816E+04  d E =-.163278E+04  mag=    92.0125
   4 F= -.16327943E+04 E0= -.16327941E+04  d E =-.163279E+04  mag=    92.0001
   5 F= -.16327963E+04 E0= -.16327961E+04  d E =-.163280E+04  mag=    91.9960
   6 F= -.16327959E+04 E0= -.16327957E+04  d E =-.163280E+04  mag=    92.0018
   7 F= -.16327968E+04 E0= -.16327966E+04  d E =-.163280E+04  mag=    92.0002
   8 F= -.16327960E+04 E0= -.16327958E+04  d E =-.163280E+04  mag=    92.0003
   9 F= -.16327952E+04 E0= -.16327950E+04  d E =-.163280E+04  mag=    91.9999
  10 F= -.16327959E+04 E0= -.16327958E+04  d E =-.163280E+04  mag=    91.9993
  11 F= -.16327965E+04 E0= -.16327964E+04  d E =-.163280E+04  mag=    91.9999
  12 F= -.16327965E+04 E0= -.16327964E+04  d E =-.163280E+04  mag=    92.0008
   1 F= -.16327973E+04 E0= -.16327971E+04  d E =-.374599E-03  mag=    92.0000

       N       E                     dE             d eps       ncg     rms          rms(c)
...
DAV:   8    -0.163279789745E+04    0.36822E-02   -0.95538E-02  2864   0.722E-01    0.996E-01
DAV:   9    -0.163279738015E+04    0.51731E-03   -0.23268E-02  3672   0.731E-01    0.532E-01
DAV:  10    -0.163279802243E+04   -0.64228E-03   -0.13586E-02  3016   0.273E-01    0.431E-01
DAV:  11    -0.163279736940E+04    0.65303E-03   -0.18417E-03  2344   0.265E-01    0.283E-01
DAV:  12    -0.163279738329E+04   -0.13888E-04   -0.54248E-03  2984   0.195E-01    0.186E-01
DAV:  13    -0.163279733637E+04    0.46915E-04   -0.17606E-03  2360   0.141E-01
   1 F= -.16327973E+04 E0= -.16327971E+04  d E =-.374599E-03  mag=    92.0000

  free  energy   TOTEN  =     -1632.79733637 eV
  energy  without entropy=    -1632.79696177  energy(sigma->0) =    -1632.79714907
```

It started from PET-MAD's structure, with the bonds round one or two ions bent to hold the extra charge, slightly shaken. In 14 steps F fell by 1.04 eV, E0 ended at −1632.7972 eV, and the largest force ended at 0.069 eV/Å. The cell's moment is 92.00 μB, against 96.00 without the defect. The relaxation and the second sampling of k took 45 min of wall time on 16 CPU cores.

Its atoms are O 1 to 72, Al 73, Mn 74 to 96, Ni 97 to 108 and Hg 109 to 120. These are the relaxed atoms nearest to the defect, and any others that moved far, with the moments that VASP found in their spheres.

| Atom | From the defect (Å) | Offset x, y, z (Å) | Moved (Å) | Moment (μB) |
|---|---|---|---|---|
| Al73 (the defect's) | 0.00 | 0.00 0.00 0.00 | 0.05 | 0.02 |
| O28 | 1.90 | 0.70 1.51 0.92 | 0.02 | 0.01 |
| O53 | 1.90 | 0.96 −1.37 0.91 | 0.02 | 0.01 |
| O18 | 1.90 | −1.66 −0.15 0.91 | 0.03 | 0.01 |
| O36 | 1.92 | 1.46 −0.25 −1.21 | 0.02 | −0.02 |
| O9 | 1.92 | −0.95 −1.15 −1.21 | 0.02 | −0.03 |
| O32 | 1.92 | −0.52 1.39 −1.22 | 0.02 | −0.03 |
| Mn77 | 2.87 | −2.48 −1.43 −0.25 | 0.03 | 2.95 |
| Mn84 | 2.87 | 0.00 2.86 −0.25 | 0.03 | 2.96 |
| Mn92 | 2.87 | 2.48 −1.43 −0.25 | 0.02 | 2.96 |
| Hg113 | 3.22 | −0.01 0.00 −3.22 | 0.06 | 0.03 |
| Ni101 | 3.38 | 2.48 1.45 1.77 | 0.02 | 1.75 |
| Ni97 | 3.38 | 0.01 −2.88 1.77 | 0.03 | 1.74 |
| Ni105 | 3.38 | −2.50 1.43 1.77 | 0.03 | 1.74 |

VASP's levels round the last filled one were these, in eV.

```
 spin component 1
 k-point     1 :       0.1470   -0.3550    0.4170
  band No.  band energies     occupation
    540       3.7328      1.00000
    541       3.7806      1.00000
    542       3.8165      1.00000
    543       3.8383      1.00000
    544       3.8468      1.00000
    545       3.8872      0.99547
    546       3.9610      0.00453
    547       5.5528      0.00000
    548       5.5843      0.00000
    549       5.6559      0.00000
    550       5.6957      0.00000
    551       5.7351      0.00000
 spin component 2
 k-point     1 :       0.1470   -0.3550    0.4170
  band No.  band energies     occupation
    448       3.1213      1.00000
    449       3.1303      1.00000
    450       3.1637      1.00000
    451       3.1763      1.00000
    452       3.2269      1.00000
    453       3.2373      1.00000
    454       5.8064      0.00000
    455       5.8184      0.00000
    456       5.8444      0.00000
    457       5.9713      0.00000
    458       5.9904      0.00000
    459       6.0222      0.00000
```

The mean potential at the atoms differs from the perfect cell's so that +0.007 eV is added to each, and the perfect cell's highest filled level, 3.901 eV, is taken away. The shares are from VASP's projections on the atoms.

| Spin | Band | Level (eV) | Filling | Atoms spanned | Largest shares |
|---|---|---|---|---|---|
| up | 545 | −0.01 | 1.00 | 84 | none above 3% |
| up | 546 | 0.07 | 0.00 | 53.2 | Mn77 4%, O18 4%, O53 3% |
| down | 453 | −0.66 | 1.00 | 28.6 | O36 9%, O32 9%, O8 5% |
| down | 454 | 1.91 | 0.00 | 27.2 | Hg119 6%, Hg120 6%, Hg116 6% |

The orbital that holds the hole, or part of it, spans 53.2 atoms and lies near the valence band's edge, so the hole has gone to the band. From this start the defect doesn't localise that carrier, so this isn't counted as a charge state of its own. The carrier is taken as free, which leaves out any weaker binding.

##### Charge −1

VASP printed this energy after each step of the relaxation, in eV, and then these last iterations.

```
   1 F= -.16284206E+04 E0= -.16284206E+04  d E =-.766518E-51  mag=    93.0008
   1 F= -.16286083E+04 E0= -.16286083E+04  d E =-.162861E+04  mag=    93.0135
   2 F= -.16287914E+04 E0= -.16287914E+04  d E =-.162879E+04  mag=    92.9785
   3 F= -.16288067E+04 E0= -.16288067E+04  d E =-.162881E+04  mag=    92.9987
   4 F= -.16288141E+04 E0= -.16288141E+04  d E =-.162881E+04  mag=    93.0002
   5 F= -.16288125E+04 E0= -.16288125E+04  d E =-.162881E+04  mag=    93.0015
   6 F= -.16288130E+04 E0= -.16288130E+04  d E =-.162881E+04  mag=    93.0000
   7 F= -.16288124E+04 E0= -.16288124E+04  d E =-.162881E+04  mag=    93.0050
   8 F= -.16288130E+04 E0= -.16288130E+04  d E =-.162881E+04  mag=    92.9965
   9 F= -.16288078E+04 E0= -.16288078E+04  d E =-.162881E+04  mag=    93.0021
  10 F= -.16288141E+04 E0= -.16288141E+04  d E =-.162881E+04  mag=    93.0039
  11 F= -.16288119E+04 E0= -.16288119E+04  d E =-.162881E+04  mag=    93.0029
  12 F= -.16288141E+04 E0= -.16288141E+04  d E =-.162881E+04  mag=    93.0003
   1 F= -.16288121E+04 E0= -.16288121E+04  d E =-.192019E-30  mag=    93.0000

       N       E                     dE             d eps       ncg     rms          rms(c)
...
DAV:  13    -0.162882315069E+04   -0.19686E-02   -0.16401E-02  3416   0.692E-01    0.920E-01
DAV:  14    -0.162881447435E+04    0.86763E-02   -0.20662E-02  3512   0.432E-01    0.730E-01
DAV:  15    -0.162881242389E+04    0.20505E-02   -0.42741E-02  3120   0.448E-01    0.320E-01
DAV:  16    -0.162881207389E+04    0.35001E-03   -0.51182E-03  2672   0.188E-01    0.274E-01
DAV:  17    -0.162881212066E+04   -0.46771E-04   -0.37426E-03  3144   0.185E-01    0.167E-01
DAV:  18    -0.162881211708E+04    0.35727E-05   -0.31357E-04  1344   0.102E-01
   1 F= -.16288121E+04 E0= -.16288121E+04  d E =-.192019E-30  mag=    93.0000

  free  energy   TOTEN  =     -1628.81211708 eV
  energy  without entropy=    -1628.81211708  energy(sigma->0) =    -1628.81211708
```

At this charge every ion could keep its nominal one. It started from the perfect crystal's positions, slightly shaken. In 14 steps F fell by 0.39 eV, E0 ended at −1628.8121 eV, and the largest force ended at 0.169 eV/Å. The cell's moment is 93.00 μB, against 96.00 without the defect. The relaxation and the second sampling of k took 35 min of wall time on 16 CPU cores.

Its atoms are O 1 to 72, Al 73, Mn 74 to 96, Ni 97 to 108 and Hg 109 to 120. These are the relaxed atoms nearest to the defect, and any others that moved far, with the moments that VASP found in their spheres.

| Atom | From the defect (Å) | Offset x, y, z (Å) | Moved (Å) | Moment (μB) |
|---|---|---|---|---|
| Al73 (the defect's) | 0.00 | 0.00 0.00 0.00 | 0.05 | 0.01 |
| O18 | 1.90 | −1.66 −0.15 0.91 | 0.03 | 0.05 |
| O28 | 1.90 | 0.70 1.51 0.91 | 0.01 | 0.05 |
| O53 | 1.90 | 0.96 −1.37 0.91 | 0.02 | 0.05 |
| O36 | 1.92 | 1.46 −0.26 −1.22 | 0.02 | 0.00 |
| O9 | 1.92 | −0.95 −1.14 −1.22 | 0.02 | 0.00 |
| O32 | 1.92 | −0.52 1.39 −1.22 | 0.02 | 0.00 |
| Mn84 | 2.88 | 0.00 2.87 −0.25 | 0.02 | 2.97 |
| Mn77 | 2.88 | −2.48 −1.44 −0.25 | 0.02 | 2.98 |
| Mn92 | 2.88 | 2.49 −1.44 −0.25 | 0.01 | 2.98 |
| Hg113 | 3.20 | −0.02 0.00 −3.20 | 0.09 | 0.03 |
| Ni97 | 3.37 | 0.01 −2.87 1.77 | 0.03 | 1.77 |
| Ni101 | 3.37 | 2.48 1.45 1.76 | 0.02 | 1.77 |
| Ni105 | 3.37 | −2.50 1.43 1.76 | 0.03 | 1.77 |

VASP's levels round the last filled one were these, in eV.

```
 spin component 1
 k-point     1 :       0.1470   -0.3550    0.4170
  band No.  band energies     occupation
    541       3.7775      1.00000
    542       3.8040      1.00000
    543       3.8208      1.00000
    544       3.9038      1.00000
    545       3.9364      1.00000
    546       4.0045      1.00000
    547       5.5363      0.00000
    548       5.5670      0.00000
    549       5.6543      0.00000
    550       5.6910      0.00000
    551       5.7483      0.00000
    552       5.7965      0.00000
 spin component 2
 k-point     1 :       0.1470   -0.3550    0.4170
  band No.  band energies     occupation
    448       3.1929      1.00000
    449       3.2161      1.00000
    450       3.2681      1.00000
    451       3.2900      1.00000
    452       3.3281      1.00000
    453       3.3532      1.00000
    454       5.7888      0.00000
    455       5.7988      0.00000
    456       5.8311      0.00000
    457       6.0273      0.00000
    458       6.0466      0.00000
    459       6.0798      0.00000
```

The mean potential at the atoms differs from the perfect cell's so that −0.024 eV is added to each, and the perfect cell's highest filled level, 3.901 eV, is taken away. The shares are from VASP's projections on the atoms.

| Spin | Band | Level (eV) | Filling | Atoms spanned | Largest shares |
|---|---|---|---|---|---|
| up | 546 | 0.08 | 1.00 | 44.2 | Mn77 5%, O18 4%, O53 4% |
| up | 547 | 1.61 | 0.00 | 40.5 | Mn78 5%, Mn93 5%, Mn85 5% |
| down | 453 | −0.57 | 1.00 | 19.9 | O36 14%, O32 9%, Hg114 6% |
| down | 454 | 1.86 | 0.00 | 26.7 | Hg120 6%, Hg111 6%, Hg116 6% |

VASP's potentials at the atoms were these, in eV.

```
       1 -74.0420       2 -73.9693       3 -73.9854       4 -73.8757       5 -73.8078
       6 -73.9985       7 -74.2216       8 -74.1071       9 -73.6580      10 -74.2338
      11 -74.1884      12 -74.1173      13 -74.1024      14 -74.0652      15 -74.0328
      16 -74.1244      17 -74.1176      18 -73.4330      19 -74.3567      20 -74.3922
      21 -74.4024      22 -74.3768      23 -74.3699      24 -74.4150      25 -74.0614
      26 -73.9862      27 -74.0045      28 -73.4325      29 -73.8935      30 -74.0130
      31 -74.1892      32 -73.6350      33 -74.1400      34 -74.1926      35 -74.2202
      36 -73.6441      37 -74.1019      38 -74.0498      39 -74.0289      40 -74.1192
      41 -74.1177      42 -73.8180      43 -74.3678      44 -74.3918      45 -74.4048
      46 -74.3677      47 -74.3670      48 -74.4163      49 -74.0594      50 -73.9766
      51 -74.0078      52 -73.8076      53 -73.4247      54 -73.9866      55 -74.2253
      56 -74.1351      57 -74.1370      58 -74.2285      59 -74.2320      60 -74.1317
      61 -74.1008      62 -74.0427      63 -74.0418      64 -74.1222      65 -74.1168
      66 -73.8869      67 -74.3726      68 -74.3953      69 -74.4054      70 -74.3693
      71 -74.3738      72 -74.4150      73 -76.6387      74 -76.6700      75 -76.7789
      76 -76.6436      77 -76.4215      78 -76.9225      79 -76.8523      80 -76.7294
      81 -76.7935      82 -76.7813      83 -76.6432      84 -76.4302      85 -76.9231
      86 -76.8484      87 -76.7309      88 -76.7936      89 -76.6437      90 -76.7803
      91 -76.6442      92 -76.4282      93 -76.9232      94 -76.8608      95 -76.7312
      96 -76.7925      97 -92.0071      98 -92.1972      99 -92.2015     100 -92.0245
     101 -92.0146     102 -92.2015     103 -92.2061     104 -92.0206     105 -92.0142
     106 -92.1916     107 -92.2033     108 -92.0231     109 -43.0580     110 -42.9810
     111 -43.2672     112 -43.2690     113 -42.9854     114 -42.9826     115 -43.2667
     116 -43.2734     117 -43.0386     118 -42.9870     119 -43.2659     120 -43.2756
```

The point-charge model gives +0.076 eV for the images. Beyond 4.33 Å the 90 far atoms' potentials differ from the model's by −0.024 V, with a scatter of 0.053 V. So E_corr = 0.076 − (−1)(−0.024) = +0.052 eV.

E_defect − E_perfect = −1628.8121 − (−1637.9310) = 9.119 eV.

With the second sampling of k the same atoms gave this.

```
   1 F= -.16288128E+04 E0= -.16288128E+04  d E =-.709359E-13  mag=    93.0063
```

There the difference is −1628.8128 − (−1637.9315) = 9.119 eV. The error bar is √(0.000² + 0.053² + 0.004²), which is rounded to 0.06 eV.

Against the pure elements, with E_F = 0, E_f = 9.119 + (0.052) + (−12.920) − (−6.668) + (−1)(3.907) = −0.99 ± 0.06 eV. It becomes −0.99 + (−6.62) − (−8.66) = 1.05 eV when O-rich and −0.99 + (−4.87) − (−7.34) = 1.49 eV when O-poor.

##### Its transition levels

Only charge −1 counts as a state of its own, so no level is found.

#### The La-on-Hg substitute, on site Hg1

##### Charge +1

VASP printed this energy after each step of the relaxation, in eV, and then these last iterations.

```
   1 F= -.16308925E+04 E0= -.16308925E+04  d E =-.463339E-15  mag=    96.0015
   1 F= -.16312129E+04 E0= -.16312129E+04  d E =-.163121E+04  mag=    95.9907
   2 F= -.16315275E+04 E0= -.16315275E+04  d E =-.163153E+04  mag=    95.9985
   3 F= -.16315435E+04 E0= -.16315435E+04  d E =-.163154E+04  mag=    95.9915
   4 F= -.16315638E+04 E0= -.16315638E+04  d E =-.163156E+04  mag=    96.0034
   5 F= -.16315636E+04 E0= -.16315636E+04  d E =-.163156E+04  mag=    95.9959
   6 F= -.16315680E+04 E0= -.16315680E+04  d E =-.163157E+04  mag=    96.0014
   7 F= -.16315679E+04 E0= -.16315679E+04  d E =-.163157E+04  mag=    95.9973
   8 F= -.16315693E+04 E0= -.16315693E+04  d E =-.163157E+04  mag=    96.0031
   9 F= -.16315687E+04 E0= -.16315687E+04  d E =-.163157E+04  mag=    96.0039
  10 F= -.16315697E+04 E0= -.16315697E+04  d E =-.163157E+04  mag=    95.9985
  11 F= -.16315675E+04 E0= -.16315675E+04  d E =-.163157E+04  mag=    96.0013
  12 F= -.16315693E+04 E0= -.16315693E+04  d E =-.163157E+04  mag=    95.9995
   1 F= -.16315622E+04 E0= -.16315622E+04  d E =-.162932E-33  mag=    96.0000

       N       E                     dE             d eps       ncg     rms          rms(c)
...
DAV:  11    -0.163156398643E+04    0.14533E-02   -0.19395E-02  2952   0.311E-01    0.699E-01
DAV:  12    -0.163156359094E+04    0.39549E-03   -0.72295E-03  3336   0.314E-01    0.408E-01
DAV:  13    -0.163156258031E+04    0.10106E-02   -0.66134E-03  2856   0.186E-01    0.398E-01
DAV:  14    -0.163156247060E+04    0.10971E-03   -0.35252E-03  2992   0.109E-01    0.318E-01
DAV:  15    -0.163156205359E+04    0.41701E-03   -0.11243E-03  1936   0.218E-01    0.990E-02
DAV:  16    -0.163156216991E+04   -0.11632E-03   -0.19544E-03  2488   0.932E-02
   1 F= -.16315622E+04 E0= -.16315622E+04  d E =-.162932E-33  mag=    96.0000

  free  energy   TOTEN  =     -1631.56216991 eV
  energy  without entropy=    -1631.56216991  energy(sigma->0) =    -1631.56216991
```

At this charge every ion could keep its nominal one. It started from the perfect crystal's positions, slightly shaken. In 14 steps F fell by 0.67 eV, E0 ended at −1631.5622 eV, and the largest force ended at 0.196 eV/Å. The cell's moment is 96.00 μB, against 96.00 without the defect. The relaxation and the second sampling of k took 45 min of wall time on 16 CPU cores.

Its atoms are O 1 to 72, Mn 73 to 96, Ni 97 to 108, La 109 and Hg 110 to 120. These are the relaxed atoms nearest to the defect, and any others that moved far, with the moments that VASP found in their spheres.

| Atom | From the defect (Å) | Offset x, y, z (Å) | Moved (Å) | Moment (μB) |
|---|---|---|---|---|
| La109 (the defect's) | 0.00 | 0.00 0.00 0.00 | 0.03 | 0.03 |
| O34 | 2.28 | −1.04 1.72 −1.06 | 0.04 | −0.03 |
| O31 | 2.28 | 2.01 0.03 −1.07 | 0.05 | −0.03 |
| O11 | 2.28 | −0.97 −1.77 −1.06 | 0.06 | −0.03 |
| O9 | 2.51 | −0.90 −1.19 2.02 | 0.05 | −0.02 |
| O36 | 2.51 | 1.49 −0.18 2.02 | 0.07 | −0.02 |
| O32 | 2.52 | −0.58 1.39 2.02 | 0.05 | −0.02 |
| O35 | 3.13 | 1.53 2.54 −1.02 | 0.08 | −0.03 |
| O55 | 3.13 | −2.96 0.04 −1.02 | 0.09 | −0.03 |
| O58 | 3.15 | 1.45 −2.60 −1.02 | 0.07 | −0.03 |
| Mn81 | 3.22 | 0.01 0.01 3.22 | 0.02 | 3.07 |
| Hg111 | 3.22 | 0.03 −3.04 1.08 | 0.18 | 0.04 |
| Hg118 | 3.23 | −2.65 1.51 1.08 | 0.18 | 0.04 |
| Hg114 | 3.24 | 2.63 1.55 1.08 | 0.19 | 0.04 |

VASP's levels round the last filled one were these, in eV.

```
 spin component 1
 k-point     1 :       0.1470   -0.3550    0.4170
  band No.  band energies     occupation
    546       4.0005      1.00000
    547       4.0407      1.00000
    548       4.0507      1.00000
    549       4.0556      1.00000
    550       4.1187      1.00000
    551       4.1271      1.00000
    552       5.6611      0.00000
    553       5.7612      0.00000
    554       5.8346      0.00000
    555       5.8717      0.00000
    556       5.9423      0.00000
    557       5.9541      0.00000
 spin component 2
 k-point     1 :       0.1470   -0.3550    0.4170
  band No.  band energies     occupation
    450       3.3548      1.00000
    451       3.3567      1.00000
    452       3.3846      1.00000
    453       3.4045      1.00000
    454       3.4077      1.00000
    455       3.4416      1.00000
    456       5.8822      0.00000
    457       5.9355      0.00000
    458       6.2203      0.00000
    459       6.2350      0.00000
    460       6.2437      0.00000
    461       6.2635      0.00000
```

The mean potential at the atoms differs from the perfect cell's so that −0.199 eV is added to each, and the perfect cell's highest filled level, 3.901 eV, is taken away. The shares are from VASP's projections on the atoms.

| Spin | Band | Level (eV) | Filling | Atoms spanned | Largest shares |
|---|---|---|---|---|---|
| up | 551 | 0.03 | 1.00 | 84.3 | none above 3% |
| up | 552 | 1.56 | 0.00 | 35.3 | Mn74 6%, Mn83 6%, Mn84 5% |
| down | 455 | −0.66 | 1.00 | 64.7 | Ni108 3%, Ni104 3%, Ni100 3% |
| down | 456 | 1.78 | 0.00 | 21 | Hg117 15%, Hg114 7%, Hg111 6% |

VASP's potentials at the atoms were these, in eV.

```
       1 -73.7145       2 -73.8726       3 -73.9027       4 -73.8917       5 -73.8840
       6 -73.8714       7 -74.2067       8 -74.2937       9 -74.1976      10 -74.2177
      11 -74.0407      12 -74.2972      13 -73.7033      14 -73.6972      15 -73.7213
      16 -73.7215      17 -73.7164      18 -73.9116      19 -73.9660      20 -73.9819
      21 -73.9792      22 -73.9889      23 -73.9614      24 -73.9835      25 -73.7076
      26 -73.8705      27 -73.8907      28 -73.9260      29 -73.8821      30 -73.8849
      31 -74.0210      32 -74.1666      33 -74.2141      34 -74.0581      35 -74.2506
      36 -74.1911      37 -73.7008      38 -73.7225      39 -73.7129      40 -73.7260
      41 -73.7190      42 -73.8738      43 -73.9672      44 -73.9826      45 -73.9766
      46 -73.9812      47 -73.9724      48 -73.9739      49 -73.7243      50 -73.8772
      51 -73.8765      52 -73.8881      53 -73.9232      54 -73.9023      55 -74.2443
      56 -74.2145      57 -74.3127      58 -74.2601      59 -74.2232      60 -74.2439
      61 -73.6993      62 -73.7094      63 -73.6961      64 -73.7261      65 -73.7252
      66 -73.9046      67 -73.9604      68 -73.9737      69 -73.9812      70 -73.9884
      71 -73.9666      72 -73.9876      73 -76.6961      74 -76.7057      75 -76.5729
      76 -76.6113      77 -76.4948      78 -76.4949      79 -76.3561      80 -76.3617
      81 -76.7465      82 -76.7052      83 -76.5767      84 -76.6035      85 -76.4945
      86 -76.4942      87 -76.3552      88 -76.3562      89 -76.6994      90 -76.7158
      91 -76.5718      92 -76.6126      93 -76.4949      94 -76.4859      95 -76.3528
      96 -76.3630      97 -91.9049      98 -91.8695      99 -91.9016     100 -91.8958
     101 -91.9041     102 -91.8939     103 -91.9025     104 -91.8949     105 -91.9018
     106 -91.8898     107 -91.9025     108 -91.8929     109-103.1243     110 -43.0124
     111 -43.1660     112 -42.7575     113 -42.7580     114 -43.1591     115 -42.7570
     116 -42.7629     117 -43.1052     118 -43.1690     119 -42.7580     120 -42.7584
```

The point-charge model gives +0.076 eV for the images. Beyond 4.33 Å the 90 far atoms' potentials differ from the model's by −0.176 V, with a scatter of 0.041 V. So E_corr = 0.076 − (+1)(−0.176) = +0.252 eV.

E_defect − E_perfect = −1631.5622 − (−1637.9310) = 6.369 eV.

With the second sampling of k the same atoms gave this.

```
   1 F= -.16315631E+04 E0= -.16315631E+04  d E =-.364984E-15  mag=    96.0035
```

There the difference is −1631.5631 − (−1637.9315) = 6.368 eV. The error bar is √(0.000² + 0.041² + 0.013²), which is rounded to 0.04 eV.

Against the pure elements, with E_F = 0, E_f = 6.369 + (0.252) + (−49.057) − (−29.514) + (+1)(3.907) = −9.02 ± 0.04 eV. It becomes −9.02 + (−0.85) − (−9.62) = −0.25 eV when O-rich and −9.02 + (0.03) − (−8.30) = −0.69 eV when O-poor.

##### Charge 0

VASP printed this energy after each step of the relaxation, in eV, and then these last iterations.

```
   1 F= -.16249783E+04 E0= -.16249781E+04  d E =-.319406E-03  mag=    96.9997
   1 F= -.16255283E+04 E0= -.16255283E+04  d E =-.162553E+04  mag=    97.0179
   2 F= -.16258184E+04 E0= -.16258184E+04  d E =-.162582E+04  mag=    97.0002
   3 F= -.16258672E+04 E0= -.16258672E+04  d E =-.162587E+04  mag=    97.0112
   4 F= -.16259078E+04 E0= -.16259078E+04  d E =-.162591E+04  mag=    97.0024
   5 F= -.16259143E+04 E0= -.16259143E+04  d E =-.162591E+04  mag=    96.9997
   6 F= -.16259156E+04 E0= -.16259156E+04  d E =-.162592E+04  mag=    97.0048
   7 F= -.16259149E+04 E0= -.16259149E+04  d E =-.162591E+04  mag=    97.0047
   8 F= -.16259167E+04 E0= -.16259167E+04  d E =-.162592E+04  mag=    96.9960
   9 F= -.16259079E+04 E0= -.16259079E+04  d E =-.162591E+04  mag=    96.9858
  10 F= -.16259180E+04 E0= -.16259180E+04  d E =-.162592E+04  mag=    97.0012
  11 F= -.16259132E+04 E0= -.16259132E+04  d E =-.162591E+04  mag=    96.9987
  12 F= -.16259191E+04 E0= -.16259191E+04  d E =-.162592E+04  mag=    96.9974
   1 F= -.16259185E+04 E0= -.16259185E+04  d E =-.748129E-09  mag=    97.0000

       N       E                     dE             d eps       ncg     rms          rms(c)
...
DAV:   9    -0.162592269609E+04    0.13636E-01   -0.58643E-02  3568   0.781E-01    0.832E-01
DAV:  10    -0.162592048288E+04    0.22132E-02   -0.52169E-02  3368   0.540E-01    0.784E-01
DAV:  11    -0.162591934423E+04    0.11387E-02   -0.18445E-02  3928   0.517E-01    0.636E-01
DAV:  12    -0.162591886718E+04    0.47705E-03   -0.81021E-03  2640   0.269E-01    0.354E-01
DAV:  13    -0.162591850697E+04    0.36022E-03   -0.57896E-03  3776   0.210E-01    0.237E-01
DAV:  14    -0.162591854258E+04   -0.35616E-04   -0.20977E-03  2688   0.133E-01
   1 F= -.16259185E+04 E0= -.16259185E+04  d E =-.748129E-09  mag=    97.0000

  free  energy   TOTEN  =     -1625.91854258 eV
  energy  without entropy=    -1625.91854258  energy(sigma->0) =    -1625.91854258
```

It started from PET-MAD's structure, with the bonds round one or two ions bent to hold the extra charge, slightly shaken. In 14 steps F fell by 0.94 eV, E0 ended at −1625.9185 eV, and the largest force ended at 0.162 eV/Å. The cell's moment is 97.00 μB, against 96.00 without the defect. The relaxation and the second sampling of k took 48 min of wall time on 16 CPU cores.

Its atoms are O 1 to 72, Mn 73 to 96, Ni 97 to 108, La 109 and Hg 110 to 120. These are the relaxed atoms nearest to the defect, and any others that moved far, with the moments that VASP found in their spheres.

| Atom | From the defect (Å) | Offset x, y, z (Å) | Moved (Å) | Moment (μB) |
|---|---|---|---|---|
| La109 (the defect's) | 0.00 | 0.00 0.00 0.00 | 0.05 | 0.04 |
| O31 | 2.28 | 2.00 0.02 −1.08 | 0.05 | −0.03 |
| O34 | 2.28 | −1.03 1.72 −1.09 | 0.03 | −0.03 |
| O11 | 2.28 | −0.96 −1.76 −1.09 | 0.05 | −0.03 |
| O9 | 2.51 | −0.88 −1.19 2.03 | 0.07 | −0.02 |
| O36 | 2.52 | 1.50 −0.15 2.02 | 0.08 | −0.02 |
| O32 | 2.52 | −0.59 1.39 2.02 | 0.07 | −0.03 |
| O55 | 3.12 | −2.94 0.03 −1.04 | 0.10 | −0.03 |
| O35 | 3.14 | 1.54 2.53 −1.05 | 0.09 | −0.04 |
| O58 | 3.16 | 1.47 −2.60 −1.04 | 0.06 | −0.04 |
| Hg111 | 3.21 | 0.05 −3.04 1.02 | 0.17 | 0.04 |
| Hg118 | 3.22 | −2.64 1.52 1.02 | 0.18 | 0.05 |
| Mn81 | 3.22 | 0.01 0.02 3.22 | 0.04 | 3.12 |
| Hg114 | 3.23 | 2.63 1.56 1.04 | 0.18 | 0.07 |

VASP's levels round the last filled one were these, in eV.

```
 spin component 1
 k-point     1 :       0.1470   -0.3550    0.4170
  band No.  band energies     occupation
    547       4.0366      1.00000
    548       4.0540      1.00000
    549       4.0582      1.00000
    550       4.1204      1.00000
    551       4.1398      1.00000
    552       5.6366      1.00000
    553       5.7992      0.00000
    554       5.8485      0.00000
    555       5.8953      0.00000
    556       5.9163      0.00000
    557       5.9421      0.00000
    558       5.9806      0.00000
 spin component 2
 k-point     1 :       0.1470   -0.3550    0.4170
  band No.  band energies     occupation
    450       3.3113      1.00000
    451       3.3183      1.00000
    452       3.3414      1.00000
    453       3.3605      1.00000
    454       3.3811      1.00000
    455       3.4209      1.00000
    456       5.9762      0.00000
    457       6.0303      0.00000
    458       6.1688      0.00000
    459       6.1733      0.00000
    460       6.2046      0.00000
    461       6.3285      0.00000
```

The mean potential at the atoms differs from the perfect cell's so that −0.228 eV is added to each, and the perfect cell's highest filled level, 3.901 eV, is taken away. The shares are from VASP's projections on the atoms.

| Spin | Band | Level (eV) | Filling | Atoms spanned | Largest shares |
|---|---|---|---|---|---|
| up | 552 | 1.51 | 1.00 | 31 | Mn74 11%, Mn83 6%, Mn84 5% |
| up | 553 | 1.67 | 0.00 | 37.9 | Mn89 9%, Mn73 5%, Mn91 4% |
| down | 455 | −0.71 | 1.00 | 80.2 | Ni99 3%, Ni103 3% |
| down | 456 | 1.85 | 0.00 | 22.7 | Hg117 13%, Hg111 8%, Hg114 7% |

The orbital that holds the electron, or part of it, spans 31 atoms and lies near the conduction band's edge, so the electron has gone to the band. From this start the defect doesn't localise that carrier, so this isn't counted as a charge state of its own. The carrier is taken as free, which leaves out any weaker binding.

##### Its transition levels

Only charge +1 counts as a state of its own, so no level is found.

#### The Sc-on-Ni substitute, on site Ni1

##### Charge +1

VASP printed this energy after each step of the relaxation, in eV, and then these last iterations.

```
   1 F= -.16490290E+04 E0= -.16490290E+04  d E =-.252518E-43  mag=    94.0005
   1 F= -.16491506E+04 E0= -.16491506E+04  d E =-.164915E+04  mag=    93.9923
   2 F= -.16493882E+04 E0= -.16493882E+04  d E =-.164939E+04  mag=    94.0017
   3 F= -.16493955E+04 E0= -.16493955E+04  d E =-.164940E+04  mag=    93.9856
   4 F= -.16494009E+04 E0= -.16494009E+04  d E =-.164940E+04  mag=    93.9887
   5 F= -.16494013E+04 E0= -.16494013E+04  d E =-.164940E+04  mag=    94.0035
   6 F= -.16494020E+04 E0= -.16494020E+04  d E =-.164940E+04  mag=    94.0068
   7 F= -.16494003E+04 E0= -.16494003E+04  d E =-.164940E+04  mag=    93.9989
   8 F= -.16494011E+04 E0= -.16494011E+04  d E =-.164940E+04  mag=    94.0041
   9 F= -.16493977E+04 E0= -.16493977E+04  d E =-.164940E+04  mag=    93.9890
  10 F= -.16494024E+04 E0= -.16494024E+04  d E =-.164940E+04  mag=    93.9959
  11 F= -.16494014E+04 E0= -.16494014E+04  d E =-.164940E+04  mag=    94.0092
  12 F= -.16494021E+04 E0= -.16494021E+04  d E =-.164940E+04  mag=    94.0043
   1 F= -.16494004E+04 E0= -.16494004E+04  d E =-.541631E-15  mag=    94.0000

       N       E                     dE             d eps       ncg     rms          rms(c)
...
DAV:  10    -0.164940181585E+04    0.30092E-02   -0.12470E-02  2528   0.313E-01    0.551E-01
DAV:  11    -0.164940076113E+04    0.10547E-02   -0.11883E-02  3344   0.307E-01    0.416E-01
DAV:  12    -0.164940032943E+04    0.43170E-03   -0.35922E-03  3088   0.298E-01    0.222E-01
DAV:  13    -0.164940016263E+04    0.16681E-03   -0.51507E-03  2584   0.210E-01    0.148E-01
DAV:  14    -0.164940046186E+04   -0.29924E-03   -0.38444E-03  2584   0.123E-01    0.161E-01
DAV:  15    -0.164940044532E+04    0.16537E-04   -0.20859E-04  1344   0.849E-02
   1 F= -.16494004E+04 E0= -.16494004E+04  d E =-.541631E-15  mag=    94.0000

  free  energy   TOTEN  =     -1649.40044532 eV
  energy  without entropy=    -1649.40044532  energy(sigma->0) =    -1649.40044532
```

At this charge every ion could keep its nominal one. It started from the perfect crystal's positions, slightly shaken. In 14 steps F fell by 0.37 eV, E0 ended at −1649.4005 eV, and the largest force ended at 0.149 eV/Å. The cell's moment is 94.00 μB, against 96.00 without the defect. The relaxation and the second sampling of k took 79 min of wall time on 16 CPU cores.

Its atoms are O 1 to 72, Sc 73, Mn 74 to 97, Ni 98 to 108 and Hg 109 to 120. These are the relaxed atoms nearest to the defect, and any others that moved far, with the moments that VASP found in their spheres.

| Atom | From the defect (Å) | Offset x, y, z (Å) | Moved (Å) | Moment (μB) |
|---|---|---|---|---|
| Sc73 (the defect's) | 0.00 | 0.00 0.00 0.00 | 0.03 | 0.03 |
| O28 | 2.02 | −1.83 0.06 −0.86 | 0.07 | 0.01 |
| O66 | 2.02 | 0.86 −1.61 −0.87 | 0.05 | 0.01 |
| O5 | 2.03 | 0.97 1.55 −0.87 | 0.03 | 0.01 |
| O15 | 2.18 | −0.74 1.36 1.54 | 0.06 | 0.01 |
| O1 | 2.18 | 1.54 −0.04 1.54 | 0.05 | 0.01 |
| O14 | 2.18 | −0.81 −1.32 1.54 | 0.05 | 0.01 |
| Mn80 | 2.73 | 0.00 0.00 2.73 | 0.09 | 2.97 |
| Ni101 | 2.99 | −2.53 1.46 0.63 | 0.05 | 1.77 |
| Ni108 | 2.99 | 2.53 1.46 0.63 | 0.03 | 1.77 |
| Ni104 | 2.99 | 0.00 −2.93 0.63 | 0.06 | 1.77 |
| O42 | 3.33 | −1.67 2.74 −0.87 | 0.02 | 0.02 |
| O53 | 3.33 | −1.54 −2.82 −0.87 | 0.01 | 0.02 |
| O4 | 3.33 | 3.22 0.08 −0.86 | 0.02 | 0.03 |

VASP's levels round the last filled one were these, in eV.

```
 spin component 1
 k-point     1 :       0.1470   -0.3550    0.4170
  band No.  band energies     occupation
    546       3.7396      1.00000
    547       3.7624      1.00000
    548       3.7855      1.00000
    549       3.8963      1.00000
    550       3.9670      1.00000
    551       3.9824      1.00000
    552       5.5207      0.00000
    553       5.5968      0.00000
    554       5.6839      0.00000
    555       5.6992      0.00000
    556       5.7241      0.00000
    557       5.7523      0.00000
 spin component 2
 k-point     1 :       0.1470   -0.3550    0.4170
  band No.  band energies     occupation
    452       3.1174      1.00000
    453       3.1337      1.00000
    454       3.1704      1.00000
    455       3.1758      1.00000
    456       3.2064      1.00000
    457       3.2591      1.00000
    458       5.8765      0.00000
    459       5.8933      0.00000
    460       5.9189      0.00000
    461       5.9626      0.00000
    462       5.9768      0.00000
    463       6.0069      0.00000
```

The mean potential at the atoms differs from the perfect cell's so that −0.003 eV is added to each, and the perfect cell's highest filled level, 3.901 eV, is taken away. The shares are from VASP's projections on the atoms.

| Spin | Band | Level (eV) | Filling | Atoms spanned | Largest shares |
|---|---|---|---|---|---|
| up | 551 | 0.08 | 1.00 | 46.5 | O41 4%, O17 4%, O65 3% |
| up | 552 | 1.62 | 0.00 | 30.3 | Mn90 10%, Mn74 8%, Mn93 6% |
| down | 457 | −0.64 | 1.00 | 55.2 | Ni100 4%, Ni103 4%, Ni107 4% |
| down | 458 | 1.97 | 0.00 | 24.6 | Hg110 11%, Hg117 5%, Mn85 5% |

VASP's potentials at the atoms were these, in eV.

```
       1 -74.1057       2 -73.9189       3 -73.9491       4 -74.0865       5 -74.3043
       6 -73.9333       7 -74.2523       8 -74.3267       9 -74.4769      10 -74.2491
      11 -74.2679      12 -74.4510      13 -73.8781      14 -74.1071      15 -74.0905
      16 -73.9036      17 -73.9012      18 -74.1124      19 -74.3203      20 -74.1874
      21 -74.2002      22 -74.3452      23 -74.2691      24 -74.1862      25 -74.0310
      26 -73.9257      27 -73.9403      28 -74.2983      29 -74.1199      30 -73.9373
      31 -74.2464      32 -74.3305      33 -74.3280      34 -74.2401      35 -74.2656
      36 -74.3198      37 -73.8847      38 -74.0215      39 -74.0163      40 -73.9015
      41 -73.8951      42 -74.1050      43 -74.2778      44 -74.1762      45 -74.2117
      46 -74.3031      47 -74.3370      48 -74.1975      49 -74.0711      50 -73.9166
      51 -73.9439      52 -74.1067      53 -74.1026      54 -73.9320      55 -74.2361
      56 -74.4618      57 -74.3241      58 -74.2542      59 -74.2554      60 -74.3189
      61 -73.8808      62 -74.0700      63 -74.0517      64 -73.8956      65 -73.8959
      66 -74.3117      67 -74.2536      68 -74.1888      69 -74.2155      70 -74.2685
      71 -74.3062      72 -74.2000      73 -49.7182      74 -76.9408      75 -76.7321
      76 -76.6003      77 -76.8120      78 -76.6827      79 -76.8571      80 -76.7774
      81 -76.5488      82 -76.9414      83 -76.7313      84 -76.6004      85 -76.8136
      86 -76.6825      87 -76.8579      88 -76.6709      89 -76.5535      90 -76.9394
      91 -76.7208      92 -76.6014      93 -76.8155      94 -76.6830      95 -76.8592
      96 -76.6720      97 -76.5491      98 -92.2124      99 -92.0058     100 -91.9983
     101 -92.2975     102 -92.0059     103 -91.9973     104 -92.2947     105 -92.2077
     106 -92.0012     107 -91.9992     108 -92.2920     109 -43.0927     110 -43.1426
     111 -43.0249     112 -43.0052     113 -43.0920     114 -43.1215     115 -43.0268
     116 -43.0044     117 -43.0932     118 -43.0752     119 -43.0255     120 -43.0067
```

The point-charge model gives +0.076 eV for the images. Beyond 4.33 Å the 84 far atoms' potentials differ from the model's by +0.019 V, with a scatter of 0.044 V. So E_corr = 0.076 − (+1)(0.019) = +0.057 eV.

E_defect − E_perfect = −1649.4005 − (−1637.9310) = −11.469 eV.

With the second sampling of k the same atoms gave this.

```
   1 F= -.16494011E+04 E0= -.16494011E+04  d E =-.291969E-19  mag=    94.0051
```

There the difference is −1649.4011 − (−1637.9315) = −11.470 eV. The error bar is √(0.000² + 0.044² + 0.004²), which is rounded to 0.05 eV.

Against the pure elements, with E_F = 0, E_f = −11.469 + (0.057) + (−9.769) − (−11.084) + (+1)(3.907) = −6.19 ± 0.05 eV. It becomes −6.19 + (−3.85) − (−9.85) = −0.19 eV when O-rich and −6.19 + (−2.97) − (−8.53) = −0.63 eV when O-poor.

##### Charge 0

VASP printed this energy after each step of the relaxation, in eV, and then these last iterations.

```
   1 F= -.16415139E+04 E0= -.16415138E+04  d E =-.381474E-04  mag=    95.0006
   1 F= -.16435381E+04 E0= -.16435381E+04  d E =-.164354E+04  mag=    95.0004
   2 F= -.16438120E+04 E0= -.16438120E+04  d E =-.164381E+04  mag=    95.0010
   3 F= -.16438536E+04 E0= -.16438536E+04  d E =-.164385E+04  mag=    95.0042
   4 F= -.16439027E+04 E0= -.16439027E+04  d E =-.164390E+04  mag=    94.9995
   5 F= -.16439096E+04 E0= -.16439096E+04  d E =-.164391E+04  mag=    94.9992
   6 F= -.16439221E+04 E0= -.16439221E+04  d E =-.164392E+04  mag=    95.0015
   7 F= -.16437497E+04 E0= -.16437497E+04  d E =-.164375E+04  mag=    94.9996
   8 F= -.16439603E+04 E0= -.16439603E+04  d E =-.164396E+04  mag=    94.9978
   9 F= -.16439470E+04 E0= -.16439470E+04  d E =-.164395E+04  mag=    94.9997
  10 F= -.16440102E+04 E0= -.16440102E+04  d E =-.164401E+04  mag=    95.0013
  11 F= -.16440218E+04 E0= -.16440218E+04  d E =-.164402E+04  mag=    95.0002
  12 F= -.16440245E+04 E0= -.16440245E+04  d E =-.164402E+04  mag=    95.0008
  13 F= -.16440345E+04 E0= -.16440345E+04  d E =-.164403E+04  mag=    95.0018
  14 F= -.16440354E+04 E0= -.16440354E+04  d E =-.164404E+04  mag=    95.0000
  15 F= -.16440377E+04 E0= -.16440377E+04  d E =-.164404E+04  mag=    95.0000
  16 F= -.16440366E+04 E0= -.16440366E+04  d E =-.164404E+04  mag=    95.0004
  17 F= -.16440394E+04 E0= -.16440394E+04  d E =-.164404E+04  mag=    94.9994
  18 F= -.16440389E+04 E0= -.16440389E+04  d E =-.164404E+04  mag=    94.9996
  19 F= -.16440426E+04 E0= -.16440426E+04  d E =-.164404E+04  mag=    94.9997
  20 F= -.16440419E+04 E0= -.16440419E+04  d E =-.164404E+04  mag=    95.0004
  21 F= -.16440429E+04 E0= -.16440429E+04  d E =-.164404E+04  mag=    95.0002
  22 F= -.16440395E+04 E0= -.16440395E+04  d E =-.164404E+04  mag=    95.0004
   1 F= -.16440396E+04 E0= -.16440396E+04  d E =-.851514E-33  mag=    95.0000

       N       E                     dE             d eps       ncg     rms          rms(c)
DAV:   1    -0.164403958582E+04   -0.16440E+04   -0.16652E-03  2032   0.200E-01    0.795E-02
DAV:   2    -0.164403963259E+04   -0.46762E-04   -0.18762E-03  2380   0.107E-01    0.108E-01
DAV:   3    -0.164403961014E+04    0.22450E-04   -0.14887E-04  1232   0.353E-02    0.978E-02
DAV:   4    -0.164403956745E+04    0.42684E-04   -0.60088E-05  1196   0.249E-02
   1 F= -.16440396E+04 E0= -.16440396E+04  d E =-.851514E-33  mag=    95.0000

  free  energy   TOTEN  =     -1644.03956745 eV
  energy  without entropy=    -1644.03956745  energy(sigma->0) =    -1644.03956745
```

It has 1 electron more than the nominal charges would give. It started from PET-MAD's structure, with the bonds round one or two ions bent to hold the extra charge, slightly shaken. In 24 steps F fell by 2.53 eV, E0 ended at −1644.0396 eV, and the largest force ended at 0.251 eV/Å. The cell's moment is 95.00 μB, against 96.00 without the defect. The relaxation and the second sampling of k took 109 min of wall time on 16 CPU cores.

Its atoms are O 1 to 72, Sc 73, Mn 74 to 97, Ni 98 to 108 and Hg 109 to 120. These are the relaxed atoms nearest to the defect, and any others that moved far, with the moments that VASP found in their spheres.

| Atom | From the defect (Å) | Offset x, y, z (Å) | Moved (Å) | Moment (μB) |
|---|---|---|---|---|
| Sc73 (the defect's) | 0.00 | 0.00 0.00 0.00 | 0.03 | 0.04 |
| O5 | 1.97 | 1.07 1.45 −0.80 | 0.14 | 0.06 |
| O66 | 2.01 | 0.87 −1.60 −0.85 | 0.05 | 0.02 |
| O28 | 2.02 | −1.84 0.06 −0.83 | 0.07 | 0.01 |
| O15 | 2.19 | −0.74 1.35 1.56 | 0.07 | 0.01 |
| O1 | 2.21 | 1.55 −0.06 1.57 | 0.07 | 0.01 |
| O14 | 2.21 | −0.81 −1.33 1.56 | 0.07 | 0.01 |
| Mn80 | 2.73 | 0.00 −0.01 2.73 | 0.09 | 2.99 |
| Ni108 | 2.98 | 2.54 1.44 0.62 | 0.04 | 1.77 |
| Ni104 | 2.98 | 0.01 −2.92 0.60 | 0.05 | 1.77 |
| Ni101 | 3.00 | −2.55 1.46 0.63 | 0.06 | 1.77 |
| O42 | 3.33 | −1.74 2.72 −0.80 | 0.11 | 0.05 |
| O53 | 3.33 | −1.54 −2.82 −0.88 | 0.03 | 0.03 |
| O4 | 3.37 | 3.26 0.05 −0.86 | 0.04 | 0.04 |
| Mn90 | 3.43 | −0.05 2.92 −1.80 | 0.07 | 3.79 |

VASP's levels round the last filled one were these, in eV.

```
 spin component 1
 k-point     1 :       0.1470   -0.3550    0.4170
  band No.  band energies     occupation
    547       3.8090      1.00000
    548       3.8387      1.00000
    549       3.8727      1.00000
    550       3.9196      1.00000
    551       3.9366      1.00000
    552       5.0228      1.00000
    553       5.5852      0.00000
    554       5.6335      0.00000
    555       5.6946      0.00000
    556       5.7443      0.00000
    557       5.7484      0.00000
    558       5.7852      0.00000
 spin component 2
 k-point     1 :       0.1470   -0.3550    0.4170
  band No.  band energies     occupation
    452       3.1280      1.00000
    453       3.1526      1.00000
    454       3.1743      1.00000
    455       3.2070      1.00000
    456       3.2344      1.00000
    457       3.2798      1.00000
    458       5.8706      0.00000
    459       5.8834      0.00000
    460       5.9222      0.00000
    461       6.0006      0.00000
    462       6.0248      0.00000
    463       6.0354      0.00000
```

The mean potential at the atoms differs from the perfect cell's so that −0.036 eV is added to each, and the perfect cell's highest filled level, 3.901 eV, is taken away. The shares are from VASP's projections on the atoms.

| Spin | Band | Level (eV) | Filling | Atoms spanned | Largest shares |
|---|---|---|---|---|---|
| up | 552 | 1.09 | 1.00 | 4.2 | Mn90 45%, O56 14%, O5 9% |
| up | 553 | 1.65 | 0.00 | 42.4 | Mn80 6%, Mn95 6%, Mn79 5% |
| down | 457 | −0.66 | 1.00 | 28.1 | O56 12%, Hg110 6%, O60 5% |
| down | 458 | 1.93 | 0.00 | 23.3 | Hg112 8%, Hg115 8%, Mn80 6% |

E_defect − E_perfect = −1644.0396 − (−1637.9310) = −6.109 eV.

With the second sampling of k the same atoms gave this.

```
   1 F= -.16440386E+04 E0= -.16440386E+04  d E =-.168533E-19  mag=    95.0033
```

There the difference is −1644.0386 − (−1637.9315) = −6.107 eV. The error bar is √(0.002² + 0.009²), which is rounded to 0.01 eV.

Against the pure elements, with E_F = 0, E_f = −6.109 + (−9.769) − (−11.084) = −4.79 ± 0.01 eV. It becomes −4.79 + (−3.85) − (−9.85) = 1.20 eV when O-rich and −4.79 + (−2.97) − (−8.53) = 0.76 eV when O-poor.

##### Charge −1

VASP printed this energy after each step of the relaxation, in eV, and then these last iterations.

```
   1 F= -.16384408E+04 E0= -.16384407E+04  d E =-.833913E-04  mag=    96.0004
   1 F= -.16384604E+04 E0= -.16384604E+04  d E =-.163846E+04  mag=    96.0000
   2 F= -.16384717E+04 E0= -.16384717E+04  d E =-.163847E+04  mag=    96.0000
   3 F= -.16384743E+04 E0= -.16384743E+04  d E =-.163847E+04  mag=    96.0000
   4 F= -.16384748E+04 E0= -.16384748E+04  d E =-.163847E+04  mag=    96.0000
   5 F= -.16384644E+04 E0= -.16384644E+04  d E =-.163846E+04  mag=    96.0000
   6 F= -.16384770E+04 E0= -.16384770E+04  d E =-.163848E+04  mag=    96.0000
   7 F= -.16384771E+04 E0= -.16384771E+04  d E =-.163848E+04  mag=    96.0000
   8 F= -.16384798E+04 E0= -.16384798E+04  d E =-.163848E+04  mag=    96.0000
   9 F= -.16384764E+04 E0= -.16384764E+04  d E =-.163848E+04  mag=    96.0000
  10 F= -.16384853E+04 E0= -.16384853E+04  d E =-.163849E+04  mag=    96.0000
  11 F= -.16384879E+04 E0= -.16384879E+04  d E =-.163849E+04  mag=    96.0000
  12 F= -.16385034E+04 E0= -.16385034E+04  d E =-.163850E+04  mag=    96.0000
  13 F= -.16382405E+04 E0= -.16382405E+04  d E =-.163824E+04  mag=    96.0000
  14 F= -.16385328E+04 E0= -.16385328E+04  d E =-.163853E+04  mag=    96.0000
  15 F= -.16384345E+04 E0= -.16384345E+04  d E =-.163843E+04  mag=    96.0000
  16 F= -.16385676E+04 E0= -.16385676E+04  d E =-.163857E+04  mag=    96.0000
  17 F= -.16385711E+04 E0= -.16385711E+04  d E =-.163857E+04  mag=    96.0000
  18 F= -.16385857E+04 E0= -.16385857E+04  d E =-.163859E+04  mag=    96.0000
  19 F= -.16385883E+04 E0= -.16385883E+04  d E =-.163859E+04  mag=    96.0000
  20 F= -.16385894E+04 E0= -.16385894E+04  d E =-.163859E+04  mag=    96.0000
  21 F= -.16385922E+04 E0= -.16385922E+04  d E =-.163859E+04  mag=    96.0000
  22 F= -.16385918E+04 E0= -.16385918E+04  d E =-.163859E+04  mag=    96.0000
   1 F= -.16385924E+04 E0= -.16385924E+04  d E =-.937144E-23  mag=    96.0000
   1 F= -.16385713E+04 E0= -.16385713E+04  d E =-.142837E-41  mag=    95.9953
   1 F= -.16385926E+04 E0= -.16385926E+04  d E =-.585117E-39  mag=    95.9974

       N       E                     dE             d eps       ncg     rms          rms(c)
...
DAV:   9    -0.163858903663E+04    0.30036E-01   -0.23728E-01  3320   0.186E+00    0.153E+00
DAV:  10    -0.163859058798E+04   -0.15514E-02   -0.66524E-02  2880   0.622E-01    0.111E+00
DAV:  11    -0.163859175688E+04   -0.11689E-02   -0.24814E-02  3688   0.329E-01    0.639E-01
DAV:  12    -0.163859227589E+04   -0.51902E-03   -0.36793E-03  2960   0.209E-01    0.415E-01
DAV:  13    -0.163859254116E+04   -0.26526E-03   -0.23254E-03  2744   0.129E-01    0.211E-01
DAV:  14    -0.163859262134E+04   -0.80179E-04   -0.10751E-03  2040   0.104E-01
   1 F= -.16385926E+04 E0= -.16385926E+04  d E =-.585117E-39  mag=    95.9974

  free  energy   TOTEN  =     -1638.59262134 eV
  energy  without entropy=    -1638.59262134  energy(sigma->0) =    -1638.59262134
```

It has 2 electrons more than the nominal charges would give. It started from the neutral state's atoms. In 26 steps F fell by 0.15 eV, E0 ended at −1638.5926 eV, and the largest force ended at 0.050 eV/Å. The cell's moment is 96.00 μB, against 96.00 without the defect. The relaxation and the second sampling of k took 57 min of wall time on 16 CPU cores.

Its atoms are O 1 to 72, Sc 73, Mn 74 to 97, Ni 98 to 108 and Hg 109 to 120. These are the relaxed atoms nearest to the defect, and any others that moved far, with the moments that VASP found in their spheres.

| Atom | From the defect (Å) | Offset x, y, z (Å) | Moved (Å) | Moment (μB) |
|---|---|---|---|---|
| Sc73 (the defect's) | 0.00 | 0.00 0.00 0.00 | 0.05 | 0.04 |
| O5 | 1.99 | 1.06 1.46 −0.85 | 0.14 | 0.06 |
| O66 | 2.02 | 0.86 −1.59 −0.92 | 0.06 | 0.02 |
| O28 | 2.04 | −1.84 0.08 −0.88 | 0.09 | 0.01 |
| O14 | 2.13 | −0.74 −1.28 1.53 | 0.10 | 0.03 |
| O1 | 2.19 | 1.56 −0.03 1.54 | 0.07 | 0.02 |
| O15 | 2.19 | −0.75 1.38 1.54 | 0.09 | 0.01 |
| Mn80 | 2.74 | 0.01 0.03 2.74 | 0.13 | 3.01 |
| Ni104 | 2.96 | 0.00 −2.90 0.58 | 0.06 | 1.77 |
| Ni108 | 2.96 | 2.52 1.44 0.59 | 0.05 | 1.77 |
| Ni101 | 3.00 | −2.55 1.46 0.60 | 0.07 | 1.77 |
| O53 | 3.33 | −1.54 −2.80 −0.93 | 0.05 | 0.03 |
| O42 | 3.35 | −1.74 2.73 −0.85 | 0.12 | 0.04 |
| O4 | 3.38 | 3.25 0.05 −0.93 | 0.08 | 0.04 |
| Mn95 | 3.80 | −2.56 −1.43 2.41 | 0.08 | 3.77 |

VASP's levels round the last filled one were these, in eV.

```
 spin component 1
 k-point     1 :       0.1470   -0.3550    0.4170
  band No.  band energies     occupation
    548       3.8526      1.00000
    549       3.9082      1.00000
    550       3.9555      1.00000
    551       3.9837      1.00000
    552       4.9691      1.00000
    553       5.1458      1.00000
    554       5.6207      0.00000
    555       5.6618      0.00000
    556       5.7338      0.00000
    557       5.7473      0.00000
    558       5.8067      0.00000
    559       5.8244      0.00000
 spin component 2
 k-point     1 :       0.1470   -0.3550    0.4170
  band No.  band energies     occupation
    452       3.1577      1.00000
    453       3.1778      1.00000
    454       3.2078      1.00000
    455       3.2153      1.00000
    456       3.2461      1.00000
    457       3.2927      1.00000
    458       5.9136      0.00000
    459       5.9419      0.00000
    460       5.9526      0.00000
    461       5.9854      0.00000
    462       6.0111      0.00000
    463       6.0561      0.00000
```

The mean potential at the atoms differs from the perfect cell's so that −0.071 eV is added to each, and the perfect cell's highest filled level, 3.901 eV, is taken away. The shares are from VASP's projections on the atoms.

| Spin | Band | Level (eV) | Filling | Atoms spanned | Largest shares |
|---|---|---|---|---|---|
| up | 552 | 1.00 | 1.00 | 4.3 | Mn90 44%, O56 14%, O5 10% |
| up | 553 | 1.17 | 1.00 | 4.4 | Mn95 44%, O63 11%, O22 10% |
| up | 554 | 1.65 | 0.00 | 45.7 | Mn91 6%, Mn75 5%, Mn83 5% |
| down | 457 | −0.68 | 1.00 | 40.6 | O22 8%, Ni98 5%, O71 5% |
| down | 458 | 1.94 | 0.00 | 25.5 | Hg109 9%, Hg118 6%, Mn85 5% |

VASP's potentials at the atoms were these, in eV.

```
       1 -73.8844       2 -74.0527       3 -74.0672       4 -73.8625       5 -73.6618
       6 -74.0424       7 -74.3325       8 -74.2916       9 -74.3221      10 -74.3331
      11 -74.3183      12 -74.3955      13 -73.9976      14 -73.5393      15 -73.9624
      16 -74.0078      17 -74.0278      18 -73.9945      19 -74.1883      20 -74.2330
      21 -74.2519      22 -73.7648      23 -74.1673      24 -74.2005      25 -73.8302
      26 -74.0436      27 -74.0733      28 -74.1997      29 -73.9794      30 -74.0877
      31 -74.2959      32 -74.2731      33 -74.1289      34 -74.2850      35 -74.3440
      36 -74.2152      37 -74.0129      38 -73.9095      39 -73.8617      40 -74.0356
      41 -74.0299      42 -73.8393      43 -74.2125      44 -74.2511      45 -74.2925
      46 -74.2429      47 -74.3072      48 -74.2479      49 -73.9488      50 -74.0566
      51 -74.0783      52 -73.8032      53 -73.9894      54 -74.0619      55 -74.2856
      56 -73.7914      57 -74.2743      58 -74.2546      59 -74.3404      60 -73.9317
      61 -74.0250      62 -73.8952      63 -73.5098      64 -74.0275      65 -74.0216
      66 -74.1138      67 -74.0300      68 -74.2409      69 -74.2847      70 -74.2415
      71 -73.8278      72 -74.2796      73 -49.3479      74 -76.7751      75 -76.8262
      76 -76.7022      77 -76.5787      78 -76.7720      79 -76.7398      80 -76.5022
      81 -76.6374      82 -76.8133      83 -76.8507      84 -76.7188      85 -76.6721
      86 -76.8038      87 -76.7083      88 -76.5087      89 -76.6672      90 -75.2372
      91 -76.8317      92 -76.6937      93 -76.6048      94 -76.7938      95 -75.1737
      96 -76.5027      97 -76.6650      98 -91.9153      99 -92.1474     100 -92.1408
     101 -92.1215     102 -92.1592     103 -92.1460     104 -92.1139     105 -92.0811
     106 -92.1485     107 -92.1552     108 -91.9512     109 -43.1697     110 -43.1015
     111 -43.0023     112 -43.0651     113 -43.1491     114 -43.1693     115 -43.0864
     116 -43.0841     117 -43.1345     118 -43.0931     119 -43.0276     120 -43.0400
```

The point-charge model gives +0.076 eV for the images. Beyond 4.33 Å the 84 far atoms' potentials differ from the model's by −0.091 V, with a scatter of 0.091 V. So E_corr = 0.076 − (−1)(−0.091) = −0.015 eV.

E_defect − E_perfect = −1638.5926 − (−1637.9310) = −0.662 eV.

With the second sampling of k the same atoms gave this.

```
   1 F= -.16385900E+04 E0= -.16385900E+04  d E =-.466892E-26  mag=    96.0056
```

There the difference is −1638.5900 − (−1637.9315) = −0.658 eV. The error bar is √(0.003² + 0.091² + 0.001²), which is rounded to 0.09 eV.

Against the pure elements, with E_F = 0, E_f = −0.662 + (−0.015) + (−9.769) − (−11.084) + (−1)(3.907) = −3.27 ± 0.09 eV. It becomes −3.27 + (−3.85) − (−9.85) = 2.73 eV when O-rich and −3.27 + (−2.97) − (−8.53) = 2.29 eV when O-poor.

##### Its transition levels

Its lowest states cross where E_F = (−4.79 − (−6.19))/1 = 1.40 eV, from +1 to 0 and E_F = (−3.27 − (−4.79))/1 = 1.52 eV, from 0 to −1.

#### The N-on-O substitute, on site O1

##### Charge +1

VASP printed this energy after each step of the relaxation, in eV, and then these last iterations.

```
   1 F= -.16411672E+04 E0= -.16411643E+04  d E =-.570356E-02  mag=    94.0010
   1 F= -.16411954E+04 E0= -.16411941E+04  d E =-.164120E+04  mag=    94.0000
   2 F= -.16412053E+04 E0= -.16412052E+04  d E =-.164121E+04  mag=    94.0000
   3 F= -.16412100E+04 E0= -.16412099E+04  d E =-.164121E+04  mag=    94.0000
   4 F= -.16412112E+04 E0= -.16412110E+04  d E =-.164121E+04  mag=    94.0000
   5 F= -.16412097E+04 E0= -.16412094E+04  d E =-.164121E+04  mag=    94.0000
   6 F= -.16412102E+04 E0= -.16412101E+04  d E =-.164121E+04  mag=    94.0000
   7 F= -.16411993E+04 E0= -.16411993E+04  d E =-.164120E+04  mag=    94.0000
   8 F= -.16412115E+04 E0= -.16412115E+04  d E =-.164121E+04  mag=    94.0000
   9 F= -.16412115E+04 E0= -.16412114E+04  d E =-.164121E+04  mag=    94.0000
  10 F= -.16412116E+04 E0= -.16412114E+04  d E =-.164121E+04  mag=    94.0000
  11 F= -.16412100E+04 E0= -.16412099E+04  d E =-.164121E+04  mag=    94.0000
  12 F= -.16412105E+04 E0= -.16412104E+04  d E =-.164121E+04  mag=    94.0000
   1 F= -.16412106E+04 E0= -.16412105E+04  d E =-.181149E-03  mag=    94.0000

       N       E                     dE             d eps       ncg     rms          rms(c)
DAV:   1    -0.164121075214E+04   -0.16412E+04   -0.12837E-03  1480   0.204E-01    0.153E-01
DAV:   2    -0.164121069780E+04    0.54341E-04   -0.15923E-03  2144   0.159E-01    0.962E-02
DAV:   3    -0.164121061052E+04    0.87277E-04   -0.28482E-04  1304   0.571E-02    0.616E-02
DAV:   4    -0.164121055541E+04    0.55114E-04   -0.33703E-04  1352   0.447E-02
   1 F= -.16412106E+04 E0= -.16412105E+04  d E =-.181149E-03  mag=    94.0000

  free  energy   TOTEN  =     -1641.21055541 eV
  energy  without entropy=    -1641.21037426  energy(sigma->0) =    -1641.21046483
```

It has 2 holes more than the nominal charges would give. It started from the neutral state's atoms. In 14 steps F fell by 0.04 eV, E0 ended at −1641.2105 eV, and the largest force ended at 0.073 eV/Å. The cell's moment is 94.00 μB, against 96.00 without the defect. The relaxation and the second sampling of k took 35 min of wall time on 16 CPU cores.

Its atoms are N 1, O 2 to 72, Mn 73 to 96, Ni 97 to 108 and Hg 109 to 120. These are the relaxed atoms nearest to the defect, and any others that moved far, with the moments that VASP found in their spheres.

| Atom | From the defect (Å) | Offset x, y, z (Å) | Moved (Å) | Moment (μB) |
|---|---|---|---|---|
| N1 (the defect's) | 0.00 | 0.00 0.00 0.00 | 0.06 | −0.70 |
| Mn94 | 1.92 | 0.92 −1.42 0.92 | 0.04 | 3.06 |
| Mn87 | 1.95 | −1.60 0.04 1.12 | 0.02 | 3.00 |
| Ni100 | 1.95 | 0.91 1.46 −0.93 | 0.04 | 1.55 |
| Ni105 | 2.20 | −1.63 0.04 −1.48 | 0.03 | 1.69 |
| O71 | 2.47 | −0.57 −1.18 2.09 | 0.04 | −0.04 |
| O39 | 2.72 | −2.33 1.40 −0.02 | 0.02 | 0.03 |
| O38 | 2.74 | −2.42 −1.28 −0.03 | 0.03 | 0.01 |
| O43 | 2.80 | −1.06 1.51 2.11 | 0.03 | −0.05 |
| O23 | 2.81 | 1.84 −0.26 2.11 | 0.02 | −0.05 |
| O28 | 2.84 | 1.61 0.10 −2.34 | 0.02 | −0.02 |
| O29 | 2.88 | −0.66 1.52 −2.36 | 0.03 | 0.01 |
| O15 | 2.89 | 2.59 −1.30 −0.01 | 0.03 | 0.01 |
| O19 | 2.90 | −0.78 −1.54 −2.33 | 0.03 | 0.00 |

VASP's levels round the last filled one were these, in eV.

```
 spin component 1
 k-point     1 :       0.1470   -0.3550    0.4170
  band No.  band energies     occupation
    545       3.7372      1.00000
    546       3.7498      1.00000
    547       3.7723      1.00000
    548       3.8706      1.00000
    549       3.9339      1.00000
    550       3.9562      0.99798
    551       4.0375      0.00202
    552       4.9827      0.00000
    553       5.5905      0.00000
    554       5.6173      0.00000
    555       5.6961      0.00000
    556       5.7015      0.00000
 spin component 2
 k-point     1 :       0.1470   -0.3550    0.4170
  band No.  band energies     occupation
    451       3.1028      1.00000
    452       3.1052      1.00000
    453       3.1439      1.00000
    454       3.1559      1.00000
    455       3.1816      1.00000
    456       3.2357      1.00000
    457       5.8736      0.00000
    458       5.8841      0.00000
    459       5.9076      0.00000
    460       5.9185      0.00000
    461       5.9240      0.00000
    462       5.9414      0.00000
```

The mean potential at the atoms differs from the perfect cell's so that +0.017 eV is added to each, and the perfect cell's highest filled level, 3.901 eV, is taken away. The shares are from VASP's projections on the atoms.

| Spin | Band | Level (eV) | Filling | Atoms spanned | Largest shares |
|---|---|---|---|---|---|
| up | 550 | 0.07 | 1.00 | 47.6 | O7 4%, O18 3%, O41 3% |
| up | 551 | 0.15 | 0.00 | 24.7 | N1 11%, Ni100 11%, Mn87 5% |
| up | 552 | 1.10 | 0.00 | 6.6 | N1 36%, Mn78 7%, Ni105 7% |
| down | 456 | −0.65 | 1.00 | 55.7 | Ni106 4%, Ni99 4%, Ni102 4% |
| down | 457 | 1.99 | 0.00 | 42.6 | Hg119 5%, Hg120 5%, Hg111 4% |

VASP's potentials at the atoms were these, in eV.

```
       1 -67.2964       2 -74.1038       3 -73.9104       4 -73.9325       5 -74.0653
       6 -74.1099       7 -73.9158       8 -74.2226       9 -74.3677      10 -74.3419
      11 -74.2288      12 -74.2495      13 -74.3234      14 -73.9186      15 -74.1768
      16 -74.1807      17 -73.9435      18 -73.9297      19 -74.1722      20 -74.2942
      21 -74.2231      22 -74.2392      23 -74.3636      24 -74.4103      25 -74.2304
      26 -73.9110      27 -73.9340      28 -74.2992      29 -74.2094      30 -73.9259
      31 -74.2207      32 -74.3426      33 -74.3411      34 -74.2254      35 -74.2451
      36 -74.3320      37 -73.9194      38 -74.1592      39 -74.1204      40 -73.9476
      41 -73.9275      42 -74.2341      43 -74.3652      44 -74.2217      45 -74.2522
      46 -74.3684      47 -74.3586      48 -74.2396      49 -74.1143      50 -73.9135
      51 -73.9324      52 -74.1175      53 -74.1014      54 -73.9230      55 -74.2168
      56 -74.3124      57 -74.3255      58 -74.2175      59 -74.2495      60 -74.3433
      61 -73.9142      62 -74.2550      63 -74.1050      64 -73.9382      65 -73.9347
      66 -74.1262      67 -74.2650      68 -74.2168      69 -74.2539      70 -74.3309
      71 -74.2832      72 -74.2320      73 -76.8756      74 -76.7197      75 -76.5915
      76 -76.7523      77 -76.7320      78 -76.9080      79 -76.7490      80 -76.5967
      81 -76.9097      82 -76.7217      83 -76.5923      84 -76.7829      85 -76.7284
      86 -76.8882      87 -76.7432      88 -76.6012      89 -76.8944      90 -76.7214
      91 -76.5898      92 -76.7362      93 -76.7263      94 -76.8866      95 -76.7841
      96 -76.6006      97 -92.2312      98 -92.0332      99 -92.0311     100 -92.7596
     101 -92.2602     102 -92.0294     103 -92.0365     104 -92.1960     105 -92.4934
     106 -92.0292     107 -92.0409     108 -92.2160     109 -43.0653     110 -43.0838
     111 -43.1288     112 -43.0681     113 -43.0611     114 -43.0919     115 -43.1189
     116 -43.0703     117 -43.0650     118 -43.0898     119 -43.0921     120 -43.0881
```

The point-charge model gives +0.076 eV for the images. Beyond 4.33 Å the 90 far atoms' potentials differ from the model's by +0.035 V, with a scatter of 0.039 V. So E_corr = 0.076 − (+1)(0.035) = +0.041 eV.

E_defect − E_perfect = −1641.2105 − (−1637.9310) = −3.280 eV.

With the second sampling of k the same atoms gave this.

```
   1 F= -.16411972E+04 E0= -.16411970E+04  d E =-.288252E-03  mag=    94.0044
```

There the difference is −1641.1970 − (−1637.9315) = −3.265 eV. The error bar is √(0.014² + 0.039² + 0.007²), which is rounded to 0.04 eV.

Against the pure elements, with E_F = 0, E_f = −3.280 + (0.041) + (−5.676) − (−8.919) + (+1)(3.907) = 3.91 ± 0.04 eV. It becomes 3.91 + (0.03) − (0.00) = 3.94 eV when O-rich and 3.91 + (−0.85) − (0.00) = 3.06 eV when O-poor.

##### Charge 0

VASP printed this energy after each step of the relaxation, in eV, and then these last iterations.

```
   1 F= -.16362556E+04 E0= -.16362556E+04  d E =-.893492E-14  mag=    95.0015
   1 F= -.16368907E+04 E0= -.16368907E+04  d E =-.163689E+04  mag=    95.0217
   2 F= -.16371543E+04 E0= -.16371543E+04  d E =-.163715E+04  mag=    94.9835
   3 F= -.16371790E+04 E0= -.16371790E+04  d E =-.163718E+04  mag=    95.0054
   4 F= -.16371874E+04 E0= -.16371874E+04  d E =-.163719E+04  mag=    94.9982
   5 F= -.16371890E+04 E0= -.16371890E+04  d E =-.163719E+04  mag=    94.9994
   6 F= -.16371892E+04 E0= -.16371892E+04  d E =-.163719E+04  mag=    95.0019
   7 F= -.16371886E+04 E0= -.16371886E+04  d E =-.163719E+04  mag=    95.0022
   8 F= -.16371892E+04 E0= -.16371892E+04  d E =-.163719E+04  mag=    95.0005
   9 F= -.16371849E+04 E0= -.16371849E+04  d E =-.163718E+04  mag=    94.9987
  10 F= -.16371891E+04 E0= -.16371891E+04  d E =-.163719E+04  mag=    95.0004
  11 F= -.16371889E+04 E0= -.16371889E+04  d E =-.163719E+04  mag=    95.0000
  12 F= -.16371894E+04 E0= -.16371894E+04  d E =-.163719E+04  mag=    94.9987
   1 F= -.16371889E+04 E0= -.16371889E+04  d E =-.848259E-83  mag=    95.0000

       N       E                     dE             d eps       ncg     rms          rms(c)
...
DAV:   8    -0.163719072483E+04   -0.24353E-02   -0.53091E-02  2736   0.460E-01    0.630E-01
DAV:   9    -0.163719064804E+04    0.76790E-04   -0.71764E-03  3344   0.213E-01    0.503E-01
DAV:  10    -0.163718940759E+04    0.12404E-02   -0.12998E-03  2104   0.171E-01    0.351E-01
DAV:  11    -0.163718896390E+04    0.44369E-03   -0.26383E-03  2440   0.122E-01    0.261E-01
DAV:  12    -0.163718912665E+04   -0.16275E-03   -0.26344E-03  2520   0.102E-01    0.267E-01
DAV:  13    -0.163718891846E+04    0.20819E-03   -0.12916E-04  1344   0.106E-01
   1 F= -.16371889E+04 E0= -.16371889E+04  d E =-.848259E-83  mag=    95.0000

  free  energy   TOTEN  =     -1637.18891846 eV
  energy  without entropy=    -1637.18891846  energy(sigma->0) =    -1637.18891846
```

It has 1 hole more than the nominal charges would give. It started from PET-MAD's structure, with the bonds round one or two ions bent to hold the extra charge, slightly shaken. In 14 steps F fell by 0.93 eV, E0 ended at −1637.1889 eV, and the largest force ended at 0.072 eV/Å. The cell's moment is 95.00 μB, against 96.00 without the defect. The relaxation and the second sampling of k took 67 min of wall time on 16 CPU cores.

Its atoms are N 1, O 2 to 72, Mn 73 to 96, Ni 97 to 108 and Hg 109 to 120. These are the relaxed atoms nearest to the defect, and any others that moved far, with the moments that VASP found in their spheres.

| Atom | From the defect (Å) | Offset x, y, z (Å) | Moved (Å) | Moment (μB) |
|---|---|---|---|---|
| N1 (the defect's) | 0.00 | 0.00 0.00 0.00 | 0.03 | −0.58 |
| Mn94 | 1.91 | 0.93 −1.39 0.93 | 0.02 | 3.10 |
| Mn87 | 1.92 | −1.56 0.03 1.13 | 0.02 | 3.03 |
| Ni100 | 1.98 | 0.94 1.49 −0.91 | 0.02 | 1.68 |
| Ni105 | 2.15 | −1.57 0.06 −1.47 | 0.03 | 1.70 |
| O71 | 2.48 | −0.54 −1.17 2.12 | 0.01 | −0.03 |
| O39 | 2.70 | −2.30 1.41 −0.02 | 0.01 | 0.03 |
| O38 | 2.71 | −2.39 −1.27 −0.01 | 0.01 | 0.01 |
| O43 | 2.81 | −1.03 1.53 2.12 | 0.01 | −0.04 |
| O23 | 2.83 | 1.87 −0.24 2.11 | 0.01 | −0.04 |
| O19 | 2.89 | −0.73 −1.51 −2.35 | 0.03 | 0.01 |
| O15 | 2.90 | 2.61 −1.27 −0.01 | 0.01 | 0.03 |
| O29 | 2.90 | −0.61 1.55 −2.38 | 0.01 | 0.03 |
| O28 | 2.91 | 1.67 0.12 −2.38 | 0.03 | 0.04 |

VASP's levels round the last filled one were these, in eV.

```
 spin component 1
 k-point     1 :       0.1470   -0.3550    0.4170
  band No.  band energies     occupation
    546       3.7830      1.00000
    547       3.8110      1.00000
    548       3.8346      1.00000
    549       3.8764      1.00000
    550       3.9036      1.00000
    551       4.0213      1.00000
    552       5.2010      0.00000
    553       5.6218      0.00000
    554       5.6478      0.00000
    555       5.6912      0.00000
    556       5.7297      0.00000
    557       5.7708      0.00000
 spin component 2
 k-point     1 :       0.1470   -0.3550    0.4170
  band No.  band energies     occupation
    451       3.1159      1.00000
    452       3.1417      1.00000
    453       3.1520      1.00000
    454       3.1923      1.00000
    455       3.2126      1.00000
    456       3.2318      1.00000
    457       5.8857      0.00000
    458       5.8911      0.00000
    459       5.9274      0.00000
    460       5.9366      0.00000
    461       5.9561      0.00000
    462       5.9864      0.00000
```

The mean potential at the atoms differs from the perfect cell's so that −0.011 eV is added to each, and the perfect cell's highest filled level, 3.901 eV, is taken away. The shares are from VASP's projections on the atoms.

| Spin | Band | Level (eV) | Filling | Atoms spanned | Largest shares |
|---|---|---|---|---|---|
| up | 551 | 0.11 | 1.00 | 29.2 | N1 9%, Ni100 8%, O28 5% |
| up | 552 | 1.29 | 0.00 | 8 | N1 32%, Mn78 8%, Ni105 6% |
| down | 456 | −0.68 | 1.00 | 79.1 | O46 4%, Ni104 3% |
| down | 457 | 1.97 | 0.00 | 27.2 | Hg110 8%, Hg113 8%, Hg114 6% |

E_defect − E_perfect = −1637.1889 − (−1637.9310) = 0.742 eV.

With the second sampling of k the same atoms gave this.

```
   1 F= -.16371936E+04 E0= -.16371936E+04  d E =-.395148E-13  mag=    95.0019
```

There the difference is −1637.1936 − (−1637.9315) = 0.738 eV. The error bar is √(0.004² + 0.002²), which is rounded to 0.01 eV.

Against the pure elements, with E_F = 0, E_f = 0.742 + (−5.676) − (−8.919) = 3.99 ± 0.01 eV. It becomes 3.99 + (0.03) − (0.00) = 4.01 eV when O-rich and 3.99 + (−0.85) − (0.00) = 3.14 eV when O-poor.

##### Charge −1

VASP printed this energy after each step of the relaxation, in eV, and then these last iterations.

```
   1 F= -.16316799E+04 E0= -.16316799E+04  d E =-.998229E-12  mag=    96.0001
   1 F= -.16320656E+04 E0= -.16320656E+04  d E =-.163207E+04  mag=    95.9956
   2 F= -.16321506E+04 E0= -.16321506E+04  d E =-.163215E+04  mag=    95.9945
   3 F= -.16321614E+04 E0= -.16321614E+04  d E =-.163216E+04  mag=    95.9992
   4 F= -.16321665E+04 E0= -.16321665E+04  d E =-.163217E+04  mag=    95.9967
   5 F= -.16321613E+04 E0= -.16321613E+04  d E =-.163216E+04  mag=    95.9978
   6 F= -.16321662E+04 E0= -.16321662E+04  d E =-.163217E+04  mag=    96.0028
   7 F= -.16321631E+04 E0= -.16321631E+04  d E =-.163216E+04  mag=    96.0003
   8 F= -.16321668E+04 E0= -.16321668E+04  d E =-.163217E+04  mag=    96.0001
   9 F= -.16321626E+04 E0= -.16321626E+04  d E =-.163216E+04  mag=    95.9979
  10 F= -.16321674E+04 E0= -.16321674E+04  d E =-.163217E+04  mag=    96.0009
  11 F= -.16321675E+04 E0= -.16321675E+04  d E =-.163217E+04  mag=    96.0008
  12 F= -.16321671E+04 E0= -.16321671E+04  d E =-.163217E+04  mag=    96.0002
   1 F= -.16321669E+04 E0= -.16321669E+04  d E =-.833082E-51  mag=    96.0000

       N       E                     dE             d eps       ncg     rms          rms(c)
...
DAV:   5    -0.163217766118E+04    0.23329E-01   -0.20414E-01  3624   0.157E+00    0.827E-01
DAV:   6    -0.163217491740E+04    0.27438E-02   -0.75865E-02  3224   0.747E-01    0.660E-01
DAV:   7    -0.163216766095E+04    0.72565E-02   -0.13683E-02  3144   0.616E-01    0.352E-01
DAV:   8    -0.163216606667E+04    0.15943E-02   -0.15767E-02  2888   0.422E-01    0.252E-01
DAV:   9    -0.163216682361E+04   -0.75693E-03   -0.13268E-02  2424   0.258E-01    0.358E-01
DAV:  10    -0.163216691268E+04   -0.89070E-04   -0.17653E-03  2376   0.765E-02
   1 F= -.16321669E+04 E0= -.16321669E+04  d E =-.833082E-51  mag=    96.0000

  free  energy   TOTEN  =     -1632.16691268 eV
  energy  without entropy=    -1632.16691268  energy(sigma->0) =    -1632.16691268
```

At this charge every ion could keep its nominal one. It started from the perfect crystal's positions, slightly shaken. In 14 steps F fell by 0.49 eV, E0 ended at −1632.1669 eV, and the largest force ended at 0.076 eV/Å. The cell's moment is 96.00 μB, against 96.00 without the defect. The relaxation and the second sampling of k took 70 min of wall time on 16 CPU cores.

Its atoms are N 1, O 2 to 72, Mn 73 to 96, Ni 97 to 108 and Hg 109 to 120. These are the relaxed atoms nearest to the defect, and any others that moved far, with the moments that VASP found in their spheres.

| Atom | From the defect (Å) | Offset x, y, z (Å) | Moved (Å) | Moment (μB) |
|---|---|---|---|---|
| N1 (the defect's) | 0.00 | 0.00 0.00 0.00 | 0.04 | −0.15 |
| Mn94 | 1.90 | 0.96 −1.35 0.94 | 0.06 | 3.13 |
| Mn87 | 1.91 | −1.50 0.07 1.17 | 0.04 | 3.06 |
| Ni100 | 1.96 | 0.97 1.49 −0.82 | 0.03 | 1.73 |
| Ni105 | 2.05 | −1.50 0.05 −1.40 | 0.04 | 1.72 |
| O71 | 2.50 | −0.48 −1.13 2.17 | 0.04 | −0.03 |
| O39 | 2.68 | −2.26 1.45 0.03 | 0.03 | 0.03 |
| O38 | 2.68 | −2.37 −1.26 0.05 | 0.02 | 0.02 |
| O43 | 2.86 | −1.01 1.57 2.17 | 0.03 | −0.04 |
| O29 | 2.87 | −0.57 1.56 −2.34 | 0.02 | 0.02 |
| O19 | 2.88 | −0.69 −1.53 −2.35 | 0.02 | 0.01 |
| O23 | 2.89 | 1.93 −0.22 2.14 | 0.02 | −0.04 |
| O28 | 2.90 | 1.71 0.12 −2.34 | 0.02 | 0.03 |
| O63 | 2.92 | 0.25 −2.90 0.03 | 0.01 | 0.03 |

VASP's levels round the last filled one were these, in eV.

```
 spin component 1
 k-point     1 :       0.1470   -0.3550    0.4170
  band No.  band energies     occupation
    547       3.8177      1.00000
    548       3.8789      1.00000
    549       3.9211      1.00000
    550       3.9533      1.00000
    551       4.3162      1.00000
    552       4.9742      1.00000
    553       5.5685      0.00000
    554       5.6034      0.00000
    555       5.6782      0.00000
    556       5.7213      0.00000
    557       5.7547      0.00000
    558       5.8106      0.00000
 spin component 2
 k-point     1 :       0.1470   -0.3550    0.4170
  band No.  band energies     occupation
    451       3.1970      1.00000
    452       3.2249      1.00000
    453       3.2529      1.00000
    454       3.3234      1.00000
    455       3.4369      1.00000
    456       3.8230      1.00000
    457       5.8329      0.00000
    458       5.8441      0.00000
    459       5.8807      0.00000
    460       5.9986      0.00000
    461       6.0213      0.00000
    462       6.0668      0.00000
```

The mean potential at the atoms differs from the perfect cell's so that −0.026 eV is added to each, and the perfect cell's highest filled level, 3.901 eV, is taken away. The shares are from VASP's projections on the atoms.

| Spin | Band | Level (eV) | Filling | Atoms spanned | Largest shares |
|---|---|---|---|---|---|
| up | 551 | 0.39 | 1.00 | 16.4 | N1 15%, Ni100 9%, Mn94 9% |
| up | 552 | 1.05 | 1.00 | 6.5 | N1 36%, Ni100 9%, Ni105 8% |
| up | 553 | 1.64 | 0.00 | 41.3 | Mn82 6%, Mn90 5%, Mn74 5% |
| down | 456 | −0.10 | 1.00 | 6.6 | N1 35%, Ni100 12%, Mn87 6% |
| down | 457 | 1.91 | 0.00 | 24.8 | Hg110 7%, Hg113 7%, Hg117 6% |

VASP's potentials at the atoms were these, in eV.

```
       1 -65.3509       2 -73.8986       3 -74.0880       4 -74.1152       5 -73.9915
       6 -74.0190       7 -74.1117       8 -74.3817       9 -74.2777      10 -74.3394
      11 -74.3798      12 -74.3812      13 -74.3185      14 -73.9993      15 -73.8225
      16 -73.8454      17 -74.0302      18 -74.0269      19 -74.0132      20 -74.1498
      21 -74.2510      22 -74.2401      23 -74.1298      24 -74.0301      25 -74.2580
      26 -74.0816      27 -74.1140      28 -73.9871      29 -73.9930      30 -74.1070
      31 -74.3843      32 -74.3127      33 -74.3461      34 -74.3949      35 -74.3830
      36 -74.3108      37 -73.9939      38 -73.7799      39 -73.8019      40 -74.0159
      41 -74.0061      42 -74.0017      43 -74.1365      44 -74.2474      45 -74.2523
      46 -73.9049      47 -74.1642      48 -74.2141      49 -73.8721      50 -74.0766
      51 -74.1135      52 -73.9995      53 -74.0241      54 -74.1166      55 -74.3847
      56 -74.3179      57 -74.3408      58 -74.3932      59 -74.3805      60 -74.3248
      61 -74.0020      62 -73.8425      63 -73.7746      64 -74.0271      65 -74.0279
      66 -74.0118      67 -73.8550      68 -74.2272      69 -74.2198      70 -74.1546
      71 -74.0791      72 -74.2575      73 -76.7954      74 -76.9004      75 -76.7645
      76 -76.6254      77 -76.7987      78 -76.5220      79 -76.5140      80 -76.6661
      81 -76.7683      82 -76.8976      83 -76.7700      84 -76.6825      85 -76.7783
      86 -76.6482      87 -76.0321      88 -76.6471      89 -76.8161      90 -76.8999
      91 -76.7704      92 -76.6953      93 -76.7990      94 -76.1515      95 -76.4581
      96 -76.6552      97 -92.0750      98 -92.1884      99 -92.1843     100 -91.9063
     101 -92.0567     102 -92.1845     103 -92.1783     104 -92.0507     105 -91.9072
     106 -92.1928     107 -92.1831     108 -92.0507     109 -43.2183     110 -43.2278
     111 -43.0403     112 -43.0197     113 -43.2399     114 -43.2201     115 -42.9830
     116 -43.0770     117 -43.2368     118 -43.2278     119 -43.0598     120 -43.0500
```

The point-charge model gives +0.076 eV for the images. Beyond 4.33 Å the 90 far atoms' potentials differ from the model's by −0.039 V, with a scatter of 0.056 V. So E_corr = 0.076 − (−1)(−0.039) = +0.037 eV.

E_defect − E_perfect = −1632.1669 − (−1637.9310) = 5.764 eV.

With the second sampling of k the same atoms gave this.

```
   1 F= -.16321681E+04 E0= -.16321681E+04  d E =-.226895E-13  mag=    96.0075
```

There the difference is −1632.1681 − (−1637.9315) = 5.763 eV. The error bar is √(0.001² + 0.056² + 0.002²), which is rounded to 0.06 eV.

Against the pure elements, with E_F = 0, E_f = 5.764 + (0.037) + (−5.676) − (−8.919) + (−1)(3.907) = 5.14 ± 0.06 eV. It becomes 5.14 + (0.03) − (0.00) = 5.17 eV when O-rich and 5.14 + (−0.85) − (0.00) = 4.29 eV when O-poor.

##### Its transition levels

Its lowest states cross where E_F = (3.99 − (3.91))/1 = 0.07 eV, from +1 to 0 and E_F = (5.14 − (3.99))/1 = 1.15 eV, from 0 to −1.

#### The F-on-O substitute, on site O2

##### Charge +1

VASP printed this energy after each step of the relaxation, in eV, and then these last iterations.

```
   1 F= -.16399713E+04 E0= -.16399713E+04  d E =-.950902E-53  mag=    96.0009
   1 F= -.16403530E+04 E0= -.16403530E+04  d E =-.164035E+04  mag=    92.0109
   2 F= -.16409018E+04 E0= -.16409018E+04  d E =-.164090E+04  mag=    91.9953
   3 F= -.16409170E+04 E0= -.16409170E+04  d E =-.164092E+04  mag=    91.9959
   4 F= -.16409396E+04 E0= -.16409396E+04  d E =-.164094E+04  mag=    91.9994
   5 F= -.16409438E+04 E0= -.16409438E+04  d E =-.164094E+04  mag=    91.9980
   6 F= -.16409466E+04 E0= -.16409466E+04  d E =-.164095E+04  mag=    92.0017
   7 F= -.16409380E+04 E0= -.16409380E+04  d E =-.164094E+04  mag=    92.0012
   8 F= -.16409470E+04 E0= -.16409470E+04  d E =-.164095E+04  mag=    91.9983
   9 F= -.16409440E+04 E0= -.16409440E+04  d E =-.164094E+04  mag=    91.9987
  10 F= -.16409473E+04 E0= -.16409473E+04  d E =-.164095E+04  mag=    92.0002
  11 F= -.16409465E+04 E0= -.16409465E+04  d E =-.164095E+04  mag=    92.0006
  12 F= -.16409477E+04 E0= -.16409477E+04  d E =-.164095E+04  mag=    92.0000
   1 F= -.16409478E+04 E0= -.16409478E+04  d E =-.107805E-12  mag=    92.0000

       N       E                     dE             d eps       ncg     rms          rms(c)
...
DAV:  11    -0.164094817799E+04    0.87354E-03   -0.77814E-04  1632   0.324E-01    0.298E-01
DAV:  12    -0.164094834319E+04   -0.16521E-03   -0.13407E-02  3448   0.397E-01    0.265E-01
DAV:  13    -0.164094849287E+04   -0.14968E-03   -0.37178E-03  2768   0.197E-01    0.258E-01
DAV:  14    -0.164094797101E+04    0.52186E-03   -0.62152E-04  1576   0.140E-01    0.231E-01
DAV:  15    -0.164094782508E+04    0.14593E-03   -0.79876E-03  3448   0.220E-01    0.984E-02
DAV:  16    -0.164094781407E+04    0.11008E-04   -0.89357E-04  1592   0.965E-02
   1 F= -.16409478E+04 E0= -.16409478E+04  d E =-.107805E-12  mag=    92.0000

  free  energy   TOTEN  =     -1640.94781407 eV
  energy  without entropy=    -1640.94781407  energy(sigma->0) =    -1640.94781407
```

At this charge every ion could keep its nominal one. It started from the perfect crystal's positions, slightly shaken. In 14 steps F fell by 0.98 eV, E0 ended at −1640.9478 eV, and the largest force ended at 0.045 eV/Å. The cell's moment is 92.00 μB, against 96.00 without the defect. The relaxation and the second sampling of k took 70 min of wall time on 16 CPU cores.

Its atoms are O 1 to 71, F 72, Mn 73 to 96, Ni 97 to 108 and Hg 109 to 120. These are the relaxed atoms nearest to the defect, and any others that moved far, with the moments that VASP found in their spheres.

| Atom | From the defect (Å) | Offset x, y, z (Å) | Moved (Å) | Moment (μB) |
|---|---|---|---|---|
| F72 (the defect's) | 0.00 | 0.00 0.00 0.00 | 0.08 | 0.01 |
| Mn91 | 1.93 | 0.61 −1.51 −1.04 | 0.12 | 2.99 |
| Mn82 | 2.01 | 0.60 1.49 −1.22 | 0.07 | 3.08 |
| Hg113 | 2.39 | −2.08 0.01 1.17 | 0.19 | 0.03 |
| O26 | 2.49 | 1.30 −0.07 −2.12 | 0.03 | 0.04 |
| O34 | 2.59 | −0.35 2.56 0.01 | 0.07 | −0.03 |
| O10 | 2.63 | 2.04 1.66 0.00 | 0.05 | −0.03 |
| Hg114 | 2.69 | 0.56 1.50 2.16 | 0.10 | 0.04 |
| O57 | 2.70 | −0.41 −2.66 −0.02 | 0.08 | −0.03 |
| O58 | 2.75 | 2.14 −1.72 −0.01 | 0.04 | −0.03 |
| O50 | 2.79 | −0.95 −1.53 −2.14 | 0.06 | −0.02 |
| O30 | 2.86 | −1.07 1.58 −2.13 | 0.05 | −0.02 |
| O35 | 3.12 | −0.50 −0.20 3.07 | 0.06 | −0.04 |
| Hg109 | 3.27 | 3.10 0.02 1.05 | 0.04 | 0.04 |

VASP's levels round the last filled one were these, in eV.

```
 spin component 1
 k-point     1 :       0.1470   -0.3550    0.4170
  band No.  band energies     occupation
    545       3.7471      1.00000
    546       3.7923      1.00000
    547       3.8085      1.00000
    548       3.8699      1.00000
    549       3.9335      1.00000
    550       3.9451      1.00000
    551       5.2500      0.00000
    552       5.4980      0.00000
    553       5.5251      0.00000
    554       5.6054      0.00000
    555       5.6572      0.00000
    556       5.7377      0.00000
 spin component 2
 k-point     1 :       0.1470   -0.3550    0.4170
  band No.  band energies     occupation
    453       3.1628      1.00000
    454       3.1877      1.00000
    455       3.2055      1.00000
    456       3.2218      1.00000
    457       3.2631      1.00000
    458       3.3170      1.00000
    459       5.7182      0.00000
    460       5.7619      0.00000
    461       5.7959      0.00000
    462       6.0170      0.00000
    463       6.0357      0.00000
    464       6.0499      0.00000
```

The mean potential at the atoms differs from the perfect cell's so that +0.014 eV is added to each, and the perfect cell's highest filled level, 3.901 eV, is taken away. The shares are from VASP's projections on the atoms.

| Spin | Band | Level (eV) | Filling | Atoms spanned | Largest shares |
|---|---|---|---|---|---|
| up | 550 | 0.06 | 1.00 | 53 | O37 4%, O61 4%, O14 3% |
| up | 551 | 1.36 | 0.00 | 4.1 | Mn82 47%, O3 13%, Mn91 4% |
| down | 458 | −0.57 | 1.00 | 33.9 | Ni102 9%, O40 8%, O60 5% |
| down | 459 | 1.83 | 0.00 | 20.8 | Hg114 13%, Hg113 9%, Hg117 6% |

VASP's potentials at the atoms were these, in eV.

```
       1 -73.8989       2 -74.1311       3 -74.5618       4 -74.0095       5 -74.0095
       6 -74.1296       7 -74.4114       8 -74.3738       9 -74.3752      10 -74.4659
      11 -74.5363      12 -74.3603      13 -73.9552      14 -73.8884      15 -73.8780
      16 -73.9452      17 -73.9333      18 -74.0635      19 -74.1436      20 -74.2095
      21 -74.1823      22 -74.1679      23 -74.1328      24 -74.1823      25 -73.8936
      26 -74.1284      27 -74.1323      28 -74.0110      29 -74.0178      30 -74.2277
      31 -74.3560      32 -74.3698      33 -74.5350      34 -74.5299      35 -74.4325
      36 -73.9453      37 -73.8944      38 -73.8774      39 -73.9653      40 -73.9334
      41 -74.0283      42 -74.1415      43 -74.1932      44 -74.1714      45 -74.1637
      46 -74.1341      47 -74.1867      48 -73.8941      49 -74.2482      50 -74.2132
      51 -74.0321      52 -74.0467      53 -74.5003      54 -74.3935      55 -74.3402
      56 -74.4012      57 -74.4878      58 -74.4664      59 -74.3589      60 -73.9308
      61 -73.8880      62 -73.8784      63 -73.9853      64 -73.9772      65 -74.0313
      66 -74.1431      67 -74.1836      68 -74.1918      69 -74.1665      70 -74.1317
      71 -74.2082      72 -80.5540      73 -76.8211      74 -76.9468      75 -76.8964
      76 -76.6930      77 -76.7356      78 -76.6693      79 -76.5335      80 -76.5833
      81 -76.8497      82 -77.1558      83 -76.8309      84 -76.6946      85 -76.7378
      86 -76.6691      87 -76.5321      88 -76.5756      89 -76.8245      90 -76.9961
      91 -77.0470      92 -76.7253      93 -76.7364      94 -76.6692      95 -76.5331
      96 -76.6047      97 -92.0546      98 -92.1649      99 -92.2165     100 -92.0431
     101 -92.0413     102 -92.1338     103 -92.1318     104 -92.0410     105 -92.0559
     106 -92.2716     107 -92.2042     108 -92.0434     109 -43.2376     110 -43.2124
     111 -42.9559     112 -42.9648     113 -43.3812     114 -43.2782     115 -42.9577
     116 -42.9636     117 -43.2286     118 -43.2512     119 -42.9586     120 -42.9651
```

The point-charge model gives +0.076 eV for the images. Beyond 4.33 Å the 91 far atoms' potentials differ from the model's by +0.016 V, with a scatter of 0.035 V. So E_corr = 0.076 − (+1)(0.016) = +0.060 eV.

E_defect − E_perfect = −1640.9478 − (−1637.9310) = −3.017 eV.

With the second sampling of k the same atoms gave this.

```
   1 F= -.16409461E+04 E0= -.16409461E+04  d E =-.514756E-30  mag=    92.0004
```

There the difference is −1640.9461 − (−1637.9315) = −3.015 eV. The error bar is √(0.002² + 0.035² + 0.001²), which is rounded to 0.04 eV.

Against the pure elements, with E_F = 0, E_f = −3.017 + (0.060) + (−5.676) − (−2.857) + (+1)(3.907) = −1.87 ± 0.04 eV. It becomes −1.87 + (0.03) − (−2.13) = 0.29 eV when O-rich and −1.87 + (−0.85) − (−2.69) = −0.03 eV when O-poor.

##### Charge 0

VASP printed this energy after each step of the relaxation, in eV, and then these last iterations.

```
   1 F= -.16353736E+04 E0= -.16353736E+04  d E =-.502094E-45  mag=    97.0000
   1 F= -.16358334E+04 E0= -.16358334E+04  d E =-.163583E+04  mag=    96.9984
   2 F= -.16360190E+04 E0= -.16360190E+04  d E =-.163602E+04  mag=    96.9994
   3 F= -.16360378E+04 E0= -.16360378E+04  d E =-.163604E+04  mag=    96.9998
   4 F= -.16360521E+04 E0= -.16360521E+04  d E =-.163605E+04  mag=    97.0005
   5 F= -.16360567E+04 E0= -.16360567E+04  d E =-.163606E+04  mag=    96.9991
   6 F= -.16360584E+04 E0= -.16360584E+04  d E =-.163606E+04  mag=    96.9995
   7 F= -.16360538E+04 E0= -.16360538E+04  d E =-.163605E+04  mag=    97.0001
   8 F= -.16360596E+04 E0= -.16360596E+04  d E =-.163606E+04  mag=    96.9999
   9 F= -.16360586E+04 E0= -.16360586E+04  d E =-.163606E+04  mag=    96.9999
  10 F= -.16360591E+04 E0= -.16360591E+04  d E =-.163606E+04  mag=    97.0002
  11 F= -.16360590E+04 E0= -.16360590E+04  d E =-.163606E+04  mag=    97.0002
  12 F= -.16360601E+04 E0= -.16360601E+04  d E =-.163606E+04  mag=    97.0004
   1 F= -.16360597E+04 E0= -.16360597E+04  d E =-.217619E-39  mag=    97.0000

       N       E                     dE             d eps       ncg     rms          rms(c)
...
DAV:   5    -0.163607914700E+04    0.17227E-01   -0.19324E-01  2976   0.114E+00    0.107E+00
DAV:   6    -0.163606796637E+04    0.11181E-01   -0.39006E-02  3272   0.617E-01    0.714E-01
DAV:   7    -0.163605849226E+04    0.94741E-02   -0.18395E-02  3440   0.817E-01    0.344E-01
DAV:   8    -0.163605932371E+04   -0.83145E-03   -0.22365E-02  2928   0.377E-01    0.298E-01
DAV:   9    -0.163605975176E+04   -0.42805E-03   -0.90579E-03  2704   0.220E-01    0.349E-01
DAV:  10    -0.163605970242E+04    0.49339E-04   -0.85950E-04  1792   0.770E-02
   1 F= -.16360597E+04 E0= -.16360597E+04  d E =-.217619E-39  mag=    97.0000

  free  energy   TOTEN  =     -1636.05970242 eV
  energy  without entropy=    -1636.05970242  energy(sigma->0) =    -1636.05970242
```

It has 1 electron more than the nominal charges would give. It started from PET-MAD's structure, with the bonds round one or two ions bent to hold the extra charge, slightly shaken. In 14 steps F fell by 0.69 eV, E0 ended at −1636.0597 eV, and the largest force ended at 0.083 eV/Å. The cell's moment is 97.00 μB, against 96.00 without the defect. The relaxation and the second sampling of k took 70 min of wall time on 16 CPU cores.

Its atoms are O 1 to 71, F 72, Mn 73 to 96, Ni 97 to 108 and Hg 109 to 120. These are the relaxed atoms nearest to the defect, and any others that moved far, with the moments that VASP found in their spheres.

| Atom | From the defect (Å) | Offset x, y, z (Å) | Moved (Å) | Moment (μB) |
|---|---|---|---|---|
| F72 (the defect's) | 0.00 | 0.00 0.00 0.00 | 0.31 | 0.04 |
| Mn91 | 1.90 | 0.57 −1.37 −1.19 | 0.15 | 3.00 |
| Mn82 | 2.25 | 0.51 1.64 −1.44 | 0.08 | 3.82 |
| Hg113 | 2.35 | −2.14 0.19 0.95 | 0.17 | 0.04 |
| Hg114 | 2.59 | 0.50 1.67 1.92 | 0.05 | 0.04 |
| O26 | 2.61 | 1.23 0.03 −2.30 | 0.11 | 0.04 |
| O57 | 2.62 | −0.45 −2.57 −0.21 | 0.15 | −0.02 |
| O58 | 2.63 | 2.11 −1.57 −0.18 | 0.07 | −0.02 |
| O34 | 2.72 | −0.48 2.68 −0.12 | 0.15 | −0.02 |
| O10 | 2.73 | 1.98 1.87 −0.20 | 0.03 | −0.04 |
| O50 | 2.85 | −1.00 −1.36 −2.30 | 0.07 | 0.03 |
| O35 | 2.96 | −0.55 −0.01 2.90 | 0.05 | −0.03 |
| Hg109 | 3.13 | 3.01 0.23 0.82 | 0.04 | 0.04 |
| O30 | 3.15 | −1.18 1.75 −2.34 | 0.04 | 0.03 |

VASP's levels round the last filled one were these, in eV.

```
 spin component 1
 k-point     1 :       0.1470   -0.3550    0.4170
  band No.  band energies     occupation
    548       3.8178      1.00000
    549       3.8378      1.00000
    550       3.8617      1.00000
    551       3.9180      1.00000
    552       3.9644      1.00000
    553       4.5745      1.00000
    554       5.5764      0.00000
    555       5.6175      0.00000
    556       5.6922      0.00000
    557       5.7163      0.00000
    558       5.7507      0.00000
    559       5.7733      0.00000
 spin component 2
 k-point     1 :       0.1470   -0.3550    0.4170
  band No.  band energies     occupation
    451       3.1073      1.00000
    452       3.1127      1.00000
    453       3.1331      1.00000
    454       3.1555      1.00000
    455       3.1742      1.00000
    456       3.2248      1.00000
    457       5.8330      0.00000
    458       5.8766      0.00000
    459       5.9157      0.00000
    460       5.9289      0.00000
    461       5.9466      0.00000
    462       5.9648      0.00000
```

The mean potential at the atoms differs from the perfect cell's so that −0.018 eV is added to each, and the perfect cell's highest filled level, 3.901 eV, is taken away. The shares are from VASP's projections on the atoms.

| Spin | Band | Level (eV) | Filling | Atoms spanned | Largest shares |
|---|---|---|---|---|---|
| up | 553 | 0.66 | 1.00 | 4.9 | Mn82 38%, O3 23%, O34 4% |
| up | 554 | 1.66 | 0.00 | 44.9 | Mn81 7%, Mn91 5%, Mn92 4% |
| down | 456 | −0.69 | 1.00 | 77.9 | Ni107 4%, Ni99 3%, Ni98 3% |
| down | 457 | 1.91 | 0.00 | 22.3 | Hg114 13%, Hg113 8%, Hg117 7% |

E_defect − E_perfect = −1636.0597 − (−1637.9310) = 1.871 eV.

With the second sampling of k the same atoms gave this.

```
   1 F= -.16360650E+04 E0= -.16360650E+04  d E =-.180222E-11  mag=    97.0019
```

There the difference is −1636.0650 − (−1637.9315) = 1.867 eV. The error bar is √(0.005² + 0.002²), which is rounded to 0.01 eV.

Against the pure elements, with E_F = 0, E_f = 1.871 + (−5.676) − (−2.857) = −0.95 ± 0.01 eV. It becomes −0.95 + (0.03) − (−2.13) = 1.21 eV when O-rich and −0.95 + (−0.85) − (−2.69) = 0.90 eV when O-poor.

##### Charge −1

VASP printed this energy after each step of the relaxation, in eV, and then these last iterations.

```
   1 F= -.16304786E+04 E0= -.16304777E+04  d E =-.185825E-02  mag=    97.9992
   1 F= -.16304964E+04 E0= -.16304963E+04  d E =-.163050E+04  mag=    98.0000
   2 F= -.16305030E+04 E0= -.16305029E+04  d E =-.163050E+04  mag=    98.0000
   3 F= -.16305049E+04 E0= -.16305048E+04  d E =-.163050E+04  mag=    98.0000
   4 F= -.16305053E+04 E0= -.16305052E+04  d E =-.163051E+04  mag=    98.0000
   5 F= -.16305038E+04 E0= -.16305038E+04  d E =-.163050E+04  mag=    98.0000
   6 F= -.16305053E+04 E0= -.16305052E+04  d E =-.163051E+04  mag=    98.0000
   7 F= -.16305024E+04 E0= -.16305024E+04  d E =-.163050E+04  mag=    98.0000
   8 F= -.16305078E+04 E0= -.16305078E+04  d E =-.163051E+04  mag=    98.0000
   9 F= -.16305081E+04 E0= -.16305081E+04  d E =-.163051E+04  mag=    98.0000
  10 F= -.16305085E+04 E0= -.16305085E+04  d E =-.163051E+04  mag=    98.0000
  11 F= -.16305085E+04 E0= -.16305085E+04  d E =-.163051E+04  mag=    98.0000
  12 F= -.16305113E+04 E0= -.16305113E+04  d E =-.163051E+04  mag=    98.0000
   1 F= -.16305113E+04 E0= -.16305113E+04  d E =-.158016E-05  mag=    98.0000

       N       E                     dE             d eps       ncg     rms          rms(c)
DAV:   1    -0.163051161625E+04   -0.16305E+04   -0.25565E-03  1792   0.204E-01    0.368E-01
DAV:   2    -0.163051140661E+04    0.20964E-03   -0.24742E-03  2184   0.177E-01    0.225E-01
DAV:   3    -0.163051136858E+04    0.38029E-04   -0.22950E-04  1400   0.517E-02    0.104E-01
DAV:   4    -0.163051131879E+04    0.49792E-04   -0.14906E-04  1416   0.385E-02
   1 F= -.16305113E+04 E0= -.16305113E+04  d E =-.158016E-05  mag=    98.0000

  free  energy   TOTEN  =     -1630.51131879 eV
  energy  without entropy=    -1630.51131720  energy(sigma->0) =    -1630.51131800
```

It has 2 electrons more than the nominal charges would give. It started from the neutral state's atoms. In 14 steps F fell by 0.03 eV, E0 ended at −1630.5113 eV, and the largest force ended at 0.103 eV/Å. The cell's moment is 98.00 μB, against 96.00 without the defect. The relaxation and the second sampling of k took 74 min of wall time on 16 CPU cores.

Its atoms are O 1 to 71, F 72, Mn 73 to 96, Ni 97 to 108 and Hg 109 to 120. These are the relaxed atoms nearest to the defect, and any others that moved far, with the moments that VASP found in their spheres.

| Atom | From the defect (Å) | Offset x, y, z (Å) | Moved (Å) | Moment (μB) |
|---|---|---|---|---|
| F72 (the defect's) | 0.00 | 0.00 0.00 0.00 | 0.31 | 0.04 |
| Mn91 | 1.90 | 0.57 −1.37 −1.18 | 0.15 | 3.06 |
| Mn82 | 2.23 | 0.52 1.65 −1.42 | 0.07 | 3.83 |
| Hg113 | 2.35 | −2.11 0.21 1.00 | 0.19 | 0.04 |
| Hg114 | 2.60 | 0.52 1.66 1.94 | 0.05 | 0.06 |
| O26 | 2.61 | 1.24 0.03 −2.29 | 0.11 | 0.04 |
| O57 | 2.62 | −0.44 −2.58 −0.21 | 0.16 | −0.02 |
| O58 | 2.64 | 2.12 −1.57 −0.18 | 0.07 | −0.03 |
| O34 | 2.73 | −0.46 2.69 −0.10 | 0.14 | −0.02 |
| O10 | 2.74 | 2.01 1.86 −0.20 | 0.04 | −0.03 |
| O50 | 2.84 | −0.99 −1.35 −2.29 | 0.07 | 0.04 |
| O35 | 2.94 | −0.52 −0.02 2.89 | 0.04 | −0.03 |
| O30 | 3.14 | −1.16 1.76 −2.33 | 0.05 | 0.03 |
| Hg109 | 3.15 | 3.02 0.22 0.87 | 0.01 | 0.05 |

VASP's levels round the last filled one were these, in eV.

```
 spin component 1
 k-point     1 :       0.1470   -0.3550    0.4170
  band No.  band energies     occupation
    549       3.8767      1.00000
    550       3.9075      1.00000
    551       3.9419      1.00000
    552       3.9715      1.00000
    553       4.6020      1.00000
    554       5.4839      0.99999
    555       5.6031      0.00001
    556       5.6682      0.00000
    557       5.6830      0.00000
    558       5.7329      0.00000
    559       5.7668      0.00000
    560       5.8090      0.00000
 spin component 2
 k-point     1 :       0.1470   -0.3550    0.4170
  band No.  band energies     occupation
    451       3.1335      1.00000
    452       3.1489      1.00000
    453       3.1613      1.00000
    454       3.1841      1.00000
    455       3.2113      1.00000
    456       3.2469      1.00000
    457       5.8712      0.00000
    458       5.8920      0.00000
    459       5.9119      0.00000
    460       5.9313      0.00000
    461       5.9647      0.00000
    462       6.0016      0.00000
```

The mean potential at the atoms differs from the perfect cell's so that −0.049 eV is added to each, and the perfect cell's highest filled level, 3.901 eV, is taken away. The shares are from VASP's projections on the atoms.

| Spin | Band | Level (eV) | Filling | Atoms spanned | Largest shares |
|---|---|---|---|---|---|
| up | 553 | 0.65 | 1.00 | 4.8 | Mn82 39%, O3 22%, O34 4% |
| up | 554 | 1.53 | 1.00 | 16.7 | Mn81 21%, O18 4%, Mn78 4% |
| up | 555 | 1.65 | 0.00 | 50.3 | Mn88 5%, Mn86 4%, Mn77 4% |
| down | 456 | −0.70 | 1.00 | 68.3 | Ni105 3%, O31 3%, O56 3% |
| down | 457 | 1.92 | 0.00 | 26 | Hg111 8%, Hg120 6%, Hg116 6% |

VASP's potentials at the atoms were these, in eV.

```
       1 -74.0412       2 -73.9798       3 -73.4616       4 -73.9433       5 -73.9127
       6 -73.9482       7 -74.2011       8 -74.1995       9 -74.1282      10 -74.0283
      11 -74.2054      12 -74.2035      13 -74.0277      14 -74.0243      15 -74.0107
      16 -74.0156      17 -74.0339      18 -73.7633      19 -74.2822      20 -74.3326
      21 -74.3178      22 -74.3385      23 -74.2601      24 -74.3155      25 -74.0173
      26 -73.7621      27 -73.9453      28 -73.9179      29 -73.9187      30 -73.8954
      31 -74.0800      32 -74.2163      33 -74.3605      34 -74.0894      35 -74.0741
      36 -74.0191      37 -74.0153      38 -74.0203      39 -74.0675      40 -74.0256
      41 -73.9337      42 -74.3061      43 -74.3028      44 -74.3295      45 -74.3256
      46 -74.2988      47 -74.3196      48 -73.9917      49 -73.9259      50 -74.0021
      51 -73.9096      52 -73.7832      53 -74.2556      54 -74.2239      55 -74.2078
      56 -74.2289      57 -74.2335      58 -74.2866      59 -74.2405      60 -74.0501
      61 -74.0259      62 -74.0081      63 -74.0151      64 -74.0647      65 -73.9417
      66 -74.3035      67 -74.3178      68 -74.3297      69 -74.3292      70 -74.2875
      71 -74.3163      72 -79.7807      73 -76.6821      74 -76.7484      75 -76.5313
      76 -76.5315      77 -76.8314      78 -76.6914      79 -76.6751      80 -76.6713
      81 -76.0251      82 -75.3308      83 -76.5604      84 -76.5525      85 -76.7940
      86 -76.8062      87 -76.6631      88 -76.6912      89 -76.6959      90 -76.7832
      91 -76.7326      92 -76.5064      93 -76.8192      94 -76.7743      95 -76.6463
      96 -76.6822      97 -92.0658      98 -92.1302      99 -91.9765     100 -92.0926
     101 -92.0846     102 -92.1115     103 -92.0881     104 -92.0544     105 -92.0339
     106 -92.0635     107 -92.1309     108 -92.0419     109 -43.0958     110 -43.0887
     111 -43.1832     112 -43.1887     113 -43.2194     114 -43.0766     115 -43.1846
     116 -43.1771     117 -43.1202     118 -43.1016     119 -43.1723     120 -43.1893
```

The point-charge model gives +0.076 eV for the images. Beyond 4.33 Å the 89 far atoms' potentials differ from the model's by −0.086 V, with a scatter of 0.104 V. So E_corr = 0.076 − (−1)(−0.086) = −0.010 eV.

E_defect − E_perfect = −1630.5113 − (−1637.9310) = 7.420 eV.

With the second sampling of k the same atoms gave this.

```
   1 F= -.16305227E+04 E0= -.16305227E+04  d E =-.509547E-06  mag=    98.0032
```

There the difference is −1630.5227 − (−1637.9315) = 7.409 eV. The error bar is √(0.011² + 0.104² + 0.006²), which is rounded to 0.11 eV.

Against the pure elements, with E_F = 0, E_f = 7.420 + (−0.010) + (−5.676) − (−2.857) + (−1)(3.907) = 0.68 ± 0.11 eV. It becomes 0.68 + (0.03) − (−2.13) = 2.84 eV when O-rich and 0.68 + (−0.85) − (−2.69) = 2.53 eV when O-poor.

##### Its transition levels

Its lowest states cross where E_F = (−0.95 − (−1.87))/1 = 0.92 eV, from +1 to 0 and E_F = (0.68 − (−0.95))/1 = 1.63 eV, from 0 to −1.

#### The H interstitial, from void 5

##### Charge +1

VASP printed this energy after each step of the relaxation, in eV, and then these last iterations.

```
   1 F= -.16457820E+04 E0= -.16457820E+04  d E =-.817345E-12  mag=    96.0007
   1 F= -.16461654E+04 E0= -.16461654E+04  d E =-.164617E+04  mag=    96.0134
   2 F= -.16462737E+04 E0= -.16462737E+04  d E =-.164627E+04  mag=    95.9987
   3 F= -.16462988E+04 E0= -.16462988E+04  d E =-.164630E+04  mag=    96.0079
   4 F= -.16463142E+04 E0= -.16463142E+04  d E =-.164631E+04  mag=    96.0007
   5 F= -.16463248E+04 E0= -.16463248E+04  d E =-.164632E+04  mag=    96.0008
   6 F= -.16463283E+04 E0= -.16463283E+04  d E =-.164633E+04  mag=    95.9994
   7 F= -.16463324E+04 E0= -.16463324E+04  d E =-.164633E+04  mag=    96.0003
   8 F= -.16463281E+04 E0= -.16463281E+04  d E =-.164633E+04  mag=    95.9984
   9 F= -.16463310E+04 E0= -.16463310E+04  d E =-.164633E+04  mag=    96.0083
  10 F= -.16462894E+04 E0= -.16462894E+04  d E =-.164629E+04  mag=    95.9956
  11 F= -.16463344E+04 E0= -.16463344E+04  d E =-.164633E+04  mag=    95.9993
  12 F= -.16463351E+04 E0= -.16463351E+04  d E =-.164634E+04  mag=    95.9968
  13 F= -.16463317E+04 E0= -.16463317E+04  d E =-.164633E+04  mag=    95.9993
  14 F= -.16463351E+04 E0= -.16463351E+04  d E =-.164634E+04  mag=    96.0002
   1 F= -.16463342E+04 E0= -.16463342E+04  d E =-.332229E-25  mag=    96.0000

       N       E                     dE             d eps       ncg     rms          rms(c)
...
DAV:   9    -0.164633650687E+04   -0.13377E-01   -0.17217E-01  2408   0.990E-01    0.119E+00
DAV:  10    -0.164633704851E+04   -0.54164E-03   -0.13933E-02  3480   0.238E-01    0.957E-01
DAV:  11    -0.164633491255E+04    0.21360E-02   -0.42075E-03  3024   0.415E-01    0.652E-01
DAV:  12    -0.164633452520E+04    0.38734E-03   -0.32100E-03  2848   0.194E-01    0.499E-01
DAV:  13    -0.164633428215E+04    0.24305E-03   -0.28815E-03  2856   0.160E-01    0.377E-01
DAV:  14    -0.164633422070E+04    0.61451E-04   -0.29953E-04  1480   0.165E-01
   1 F= -.16463342E+04 E0= -.16463342E+04  d E =-.332229E-25  mag=    96.0000

  free  energy   TOTEN  =     -1646.33422070 eV
  energy  without entropy=    -1646.33422070  energy(sigma->0) =    -1646.33422070
```

At this charge every ion could keep its nominal one. It started from PET-MAD's structure, slightly shaken. In 16 steps F fell by 0.55 eV, E0 ended at −1646.3342 eV, and the largest force ended at 0.080 eV/Å. The cell's moment is 96.00 μB, against 96.00 without the defect. The relaxation and the second sampling of k took 85 min of wall time on 16 CPU cores.

Its atoms are H 1, O 2 to 73, Mn 74 to 97, Ni 98 to 109 and Hg 110 to 121. These are the relaxed atoms nearest to the defect, and any others that moved far, with the moments that VASP found in their spheres.

| Atom | From the defect (Å) | Offset x, y, z (Å) | Moved (Å) | Moment (μB) |
|---|---|---|---|---|
| H1 (the defect's) | 0.00 | 0.00 0.00 0.00 |  | 0.01 |
| O25 | 0.99 | 0.38 0.72 −0.55 | 0.26 | −0.04 |
| O38 | 2.09 | 1.34 −0.69 1.45 | 0.09 | 0.02 |
| O41 | 2.14 | −1.40 0.75 1.44 | 0.09 | 0.02 |
| Mn81 | 2.24 | 2.12 0.67 0.33 | 0.15 | 3.01 |
| Mn78 | 2.28 | −0.48 2.16 0.52 | 0.11 | 3.09 |
| Hg121 | 2.33 | −0.63 −1.01 −2.00 | 0.34 | 0.03 |
| Ni108 | 2.53 | −0.46 −0.77 2.36 | 0.09 | 1.76 |
| O70 | 2.57 | 0.57 −2.40 −0.71 | 0.11 | −0.03 |
| O69 | 2.61 | −2.39 −0.79 −0.70 | 0.12 | −0.03 |
| O18 | 2.74 | 1.22 1.99 1.42 | 0.08 | 0.03 |
| O46 | 2.79 | −1.92 1.90 −0.69 | 0.09 | −0.03 |
| O45 | 2.82 | 2.62 −0.80 −0.67 | 0.13 | −0.03 |
| O66 | 3.00 | −1.27 −2.33 1.40 | 0.09 | 0.01 |

VASP's levels round the last filled one were these, in eV.

```
 spin component 1
 k-point     1 :       0.1470   -0.3550    0.4170
  band No.  band energies     occupation
    547       3.7957      1.00000
    548       3.8345      1.00000
    549       3.8601      1.00000
    550       3.9066      1.00000
    551       3.9659      1.00000
    552       3.9787      1.00000
    553       5.4455      0.00000
    554       5.4855      0.00000
    555       5.5793      0.00000
    556       5.6472      0.00000
    557       5.7490      0.00000
    558       5.8021      0.00000
 spin component 2
 k-point     1 :       0.1470   -0.3550    0.4170
  band No.  band energies     occupation
    451       3.1755      1.00000
    452       3.1932      1.00000
    453       3.2202      1.00000
    454       3.2364      1.00000
    455       3.2394      1.00000
    456       3.2827      1.00000
    457       5.7051      0.00000
    458       5.7733      0.00000
    459       5.8047      0.00000
    460       6.0474      0.00000
    461       6.0953      0.00000
    462       6.0989      0.00000
```

The mean potential at the atoms differs from the perfect cell's so that −0.003 eV is added to each, and the perfect cell's highest filled level, 3.901 eV, is taken away. The shares are from VASP's projections on the atoms.

| Spin | Band | Level (eV) | Filling | Atoms spanned | Largest shares |
|---|---|---|---|---|---|
| up | 552 | 0.07 | 1.00 | 54.9 | O67 4%, O19 3%, Mn93 3% |
| up | 553 | 1.54 | 0.00 | 19.3 | Mn78 17%, Mn81 6%, Mn97 6% |
| up | 554 | 1.58 | 0.00 | 21.8 | Mn78 16%, Mn89 6%, Mn81 5% |
| down | 456 | −0.62 | 1.00 | 58.7 | Ni102 4%, Ni98 4%, Ni106 4% |
| down | 457 | 1.80 | 0.00 | 22.7 | Hg120 11%, Hg117 9%, Hg112 5% |

VASP's potentials at the atoms were these, in eV.

```
       1 -37.8258       2 -74.0093       3 -73.8992       4 -73.9164       5 -73.8508
       6 -73.8637       7 -73.9330       8 -74.1485       9 -74.1446      10 -74.1194
      11 -74.1459      12 -74.1893      13 -74.1152      14 -74.3458      15 -74.0532
      16 -73.9905      17 -74.3169      18 -74.0940      19 -73.8651      20 -74.3798
      21 -74.4739      22 -74.4661      23 -74.3983      24 -74.3141      25 -75.6458
      26 -74.0379      27 -73.9313      28 -73.9364      29 -73.8474      30 -73.8589
      31 -73.9282      32 -74.1586      33 -74.1468      34 -74.1236      35 -74.1535
      36 -74.1979      37 -74.1118      38 -74.1832      39 -73.9945      40 -74.0030
      41 -74.1788      42 -74.1222      43 -73.8754      44 -74.2614      45 -74.3943
      46 -74.4401      47 -74.3717      48 -74.3485      49 -74.4010      50 -74.0211
      51 -73.9035      52 -73.9489      53 -73.8538      54 -73.8574      55 -73.9458
      56 -74.1598      57 -74.1414      58 -74.1185      59 -74.1595      60 -74.2030
      61 -74.1125      62 -74.0708      63 -74.0043      64 -74.0280      65 -74.1011
      66 -74.1950      67 -73.8667      68 -74.3755      69 -74.4193      70 -74.4582
      71 -74.3873      72 -74.3749      73 -74.3568      74 -76.6386      75 -76.6978
      76 -76.5523      77 -76.5026      78 -77.0646      79 -76.8017      80 -76.7095
      81 -76.9350      82 -76.6393      83 -76.6995      84 -76.5565      85 -76.5049
      86 -76.9119      87 -76.8137      88 -76.6864      89 -76.7801      90 -76.6418
      91 -76.7030      92 -76.5715      93 -76.5014      94 -76.9450      95 -76.8532
      96 -76.6885      97 -76.8655      98 -92.0095      99 -92.1518     100 -92.1035
     101 -92.0251     102 -92.0097     103 -92.0850     104 -92.1857     105 -92.0398
     106 -92.0176     107 -92.1306     108 -92.2124     109 -92.0357     110 -42.9258
     111 -42.9170     112 -43.2734     113 -43.2562     114 -42.9246     115 -42.9181
     116 -43.2342     117 -43.2314     118 -42.9270     119 -42.9204     120 -43.3266
     121 -43.4346
```

The point-charge model gives +0.076 eV for the images. Beyond 4.33 Å the 90 far atoms' potentials differ from the model's by −0.005 V, with a scatter of 0.061 V. So E_corr = 0.076 − (+1)(−0.005) = +0.081 eV.

E_defect − E_perfect = −1646.3342 − (−1637.9310) = −8.403 eV.

With the second sampling of k the same atoms gave this.

```
   1 F= -.16463302E+04 E0= -.16463302E+04  d E =-.164148E-43  mag=    96.0022
```

There the difference is −1646.3302 − (−1637.9315) = −8.399 eV. The error bar is √(0.005² + 0.061² + 0.002²), which is rounded to 0.06 eV.

Against the pure elements, with E_F = 0, E_f = −8.403 + (0.081) − (−3.410) + (+1)(3.907) = −1.01 ± 0.06 eV. It becomes −1.01 − (−1.63) = 0.63 eV when O-rich and −1.01 − (−1.20) = 0.19 eV when O-poor.

##### Charge 0

VASP printed this energy after each step of the relaxation, in eV, and then these last iterations.

```
   1 F= -.16398929E+04 E0= -.16398928E+04  d E =-.225649E-03  mag=    97.0004
   1 F= -.16406911E+04 E0= -.16406911E+04  d E =-.164069E+04  mag=    97.0058
   2 F= -.16408116E+04 E0= -.16408114E+04  d E =-.164081E+04  mag=    96.9934
   3 F= -.16408986E+04 E0= -.16408986E+04  d E =-.164090E+04  mag=    97.0021
   4 F= -.16408319E+04 E0= -.16408319E+04  d E =-.164083E+04  mag=    96.9965
   5 F= -.16410461E+04 E0= -.16410461E+04  d E =-.164105E+04  mag=    97.0001
   6 F= -.16410102E+04 E0= -.16410102E+04  d E =-.164101E+04  mag=    97.0011
   7 F= -.16411404E+04 E0= -.16411404E+04  d E =-.164114E+04  mag=    97.0005
   8 F= -.16411746E+04 E0= -.16411746E+04  d E =-.164117E+04  mag=    96.9967
   9 F= -.16411893E+04 E0= -.16411893E+04  d E =-.164119E+04  mag=    97.0001
  10 F= -.16411948E+04 E0= -.16411948E+04  d E =-.164119E+04  mag=    97.0020
  11 F= -.16411953E+04 E0= -.16411953E+04  d E =-.164120E+04  mag=    97.0006
  12 F= -.16411976E+04 E0= -.16411976E+04  d E =-.164120E+04  mag=    97.0003
  13 F= -.16411962E+04 E0= -.16411962E+04  d E =-.164120E+04  mag=    96.9999
  14 F= -.16411981E+04 E0= -.16411981E+04  d E =-.164120E+04  mag=    97.0002
  15 F= -.16411959E+04 E0= -.16411959E+04  d E =-.164120E+04  mag=    96.9994
  16 F= -.16411987E+04 E0= -.16411987E+04  d E =-.164120E+04  mag=    96.9996
  17 F= -.16411981E+04 E0= -.16411981E+04  d E =-.164120E+04  mag=    96.9998
   1 F= -.16411992E+04 E0= -.16411992E+04  d E =-.188541E-11  mag=    97.0000

       N       E                     dE             d eps       ncg     rms          rms(c)
...
DAV:   5    -0.164120292806E+04    0.96154E-02   -0.91676E-02  3568   0.973E-01    0.560E-01
DAV:   6    -0.164120180416E+04    0.11239E-02   -0.28557E-02  3088   0.408E-01    0.435E-01
DAV:   7    -0.164119926299E+04    0.25412E-02   -0.81553E-03  3200   0.343E-01    0.215E-01
DAV:   8    -0.164119900881E+04    0.25419E-03   -0.48078E-03  2752   0.207E-01    0.162E-01
DAV:   9    -0.164119916685E+04   -0.15804E-03   -0.32329E-03  2248   0.126E-01    0.189E-01
DAV:  10    -0.164119915105E+04    0.15796E-04   -0.29389E-04  1296   0.561E-02
   1 F= -.16411992E+04 E0= -.16411992E+04  d E =-.188541E-11  mag=    97.0000

  free  energy   TOTEN  =     -1641.19915105 eV
  energy  without entropy=    -1641.19915105  energy(sigma->0) =    -1641.19915105
```

It has 1 electron more than the nominal charges would give. It started from PET-MAD's structure, with the bonds round one or two ions bent to hold the extra charge, slightly shaken. In 19 steps F fell by 1.31 eV, E0 ended at −1641.1991 eV, and the largest force ended at 0.033 eV/Å. The cell's moment is 97.00 μB, against 96.00 without the defect. The relaxation and the second sampling of k took 49 min of wall time on 16 CPU cores.

Its atoms are H 1, O 2 to 73, Mn 74 to 97, Ni 98 to 109 and Hg 110 to 121. These are the relaxed atoms nearest to the defect, and any others that moved far, with the moments that VASP found in their spheres.

| Atom | From the defect (Å) | Offset x, y, z (Å) | Moved (Å) | Moment (μB) |
|---|---|---|---|---|
| H1 (the defect's) | 0.00 | 0.00 0.00 0.00 |  | 0.01 |
| O25 | 0.98 | 0.50 0.56 −0.63 | 0.30 | 0.02 |
| O41 | 2.15 | −1.40 0.64 1.50 | 0.07 | 0.02 |
| O38 | 2.18 | 1.38 −0.77 1.50 | 0.11 | 0.03 |
| Mn81 | 2.25 | 2.14 0.58 0.36 | 0.15 | 3.02 |
| Mn78 | 2.25 | −0.48 2.11 0.64 | 0.15 | 3.80 |
| Hg121 | 2.31 | −0.61 −1.12 −1.93 | 0.36 | 0.04 |
| Ni108 | 2.59 | −0.42 −0.82 2.42 | 0.11 | 1.76 |
| O69 | 2.63 | −2.40 −0.86 −0.66 | 0.10 | −0.04 |
| O70 | 2.64 | 0.62 −2.48 −0.65 | 0.13 | −0.02 |
| O46 | 2.69 | −1.91 1.77 −0.69 | 0.08 | −0.01 |
| O18 | 2.72 | 1.29 1.88 1.48 | 0.13 | 0.04 |
| O45 | 2.92 | 2.72 −0.91 −0.60 | 0.20 | −0.02 |
| O66 | 3.01 | −1.25 −2.32 1.45 | 0.15 | 0.03 |

VASP's levels round the last filled one were these, in eV.

```
 spin component 1
 k-point     1 :       0.1470   -0.3550    0.4170
  band No.  band energies     occupation
    548       3.8480      1.00000
    549       3.8609      1.00000
    550       3.8975      1.00000
    551       3.9476      1.00000
    552       4.0248      1.00000
    553       4.8256      1.00000
    554       5.5797      0.00000
    555       5.6337      0.00000
    556       5.7165      0.00000
    557       5.7519      0.00000
    558       5.7626      0.00000
    559       5.7807      0.00000
 spin component 2
 k-point     1 :       0.1470   -0.3550    0.4170
  band No.  band energies     occupation
    451       3.1350      1.00000
    452       3.1523      1.00000
    453       3.1662      1.00000
    454       3.1980      1.00000
    455       3.2254      1.00000
    456       3.2714      1.00000
    457       5.8178      0.00000
    458       5.8935      0.00000
    459       5.9462      0.00000
    460       5.9635      0.00000
    461       6.0046      0.00000
    462       6.0085      0.00000
```

The mean potential at the atoms differs from the perfect cell's so that −0.038 eV is added to each, and the perfect cell's highest filled level, 3.901 eV, is taken away. The shares are from VASP's projections on the atoms.

| Spin | Band | Level (eV) | Filling | Atoms spanned | Largest shares |
|---|---|---|---|---|---|
| up | 553 | 0.89 | 1.00 | 4.5 | Mn78 43%, O14 18%, O25 7% |
| up | 554 | 1.64 | 0.00 | 44.7 | Mn95 7%, Mn79 4%, Mn88 4% |
| down | 456 | −0.67 | 1.00 | 61.6 | Ni107 5%, Ni100 4%, Ni104 3% |
| down | 457 | 1.88 | 0.00 | 21 | Hg120 14%, Hg113 7%, Hg117 6% |

E_defect − E_perfect = −1641.1991 − (−1637.9310) = −3.268 eV.

With the second sampling of k the same atoms gave this.

```
   1 F= -.16411932E+04 E0= -.16411932E+04  d E =-.274016E-11  mag=    97.0018
```

There the difference is −1641.1932 − (−1637.9315) = −3.262 eV. The error bar is √(0.006² + 0.001²), which is rounded to 0.01 eV.

Against the pure elements, with E_F = 0, E_f = −3.268 − (−3.410) = 0.14 ± 0.01 eV. It becomes 0.14 − (−1.63) = 1.78 eV when O-rich and 0.14 − (−1.20) = 1.34 eV when O-poor.

##### Charge −1

VASP printed this energy after each step of the relaxation, in eV, and then these last iterations.

```
   1 F= -.16343646E+04 E0= -.16343644E+04  d E =-.471346E-03  mag=    98.0000
   1 F= -.16353341E+04 E0= -.16353340E+04  d E =-.163533E+04  mag=    97.9963
   2 F= -.16355491E+04 E0= -.16355491E+04  d E =-.163555E+04  mag=    97.9898
   3 F= -.16355904E+04 E0= -.16355904E+04  d E =-.163559E+04  mag=    98.0098
   4 F= -.16356099E+04 E0= -.16356099E+04  d E =-.163561E+04  mag=    97.9992
   5 F= -.16356168E+04 E0= -.16356168E+04  d E =-.163562E+04  mag=    98.0020
   6 F= -.16356194E+04 E0= -.16356194E+04  d E =-.163562E+04  mag=    98.0055
   7 F= -.16356227E+04 E0= -.16356227E+04  d E =-.163562E+04  mag=    98.0031
   8 F= -.16356276E+04 E0= -.16356276E+04  d E =-.163563E+04  mag=    98.0049
   9 F= -.16356306E+04 E0= -.16356306E+04  d E =-.163563E+04  mag=    98.0007
  10 F= -.16356445E+04 E0= -.16356445E+04  d E =-.163564E+04  mag=    98.0016
  11 F= -.16355735E+04 E0= -.16355735E+04  d E =-.163557E+04  mag=    97.9918
  12 F= -.16356712E+04 E0= -.16356712E+04  d E =-.163567E+04  mag=    98.0012
  13 F= -.16356079E+04 E0= -.16356079E+04  d E =-.163561E+04  mag=    98.0024
  14 F= -.16356950E+04 E0= -.16356950E+04  d E =-.163569E+04  mag=    97.9975
  15 F= -.16356640E+04 E0= -.16356640E+04  d E =-.163566E+04  mag=    98.0008
  16 F= -.16357041E+04 E0= -.16357041E+04  d E =-.163570E+04  mag=    97.9978
  17 F= -.16357043E+04 E0= -.16357043E+04  d E =-.163570E+04  mag=    98.0014
  18 F= -.16357046E+04 E0= -.16357046E+04  d E =-.163570E+04  mag=    98.0008
  19 F= -.16356997E+04 E0= -.16356997E+04  d E =-.163570E+04  mag=    97.9999
  20 F= -.16357067E+04 E0= -.16357067E+04  d E =-.163571E+04  mag=    97.9998
   1 F= -.16357068E+04 E0= -.16357068E+04  d E =-.230201E-26  mag=    98.0000

       N       E                     dE             d eps       ncg     rms          rms(c)
...
DAV:   8    -0.163570609313E+04    0.25814E-02   -0.23809E-02  3024   0.493E-01    0.389E-01
DAV:   9    -0.163570697446E+04   -0.88133E-03   -0.17571E-02  2504   0.305E-01    0.437E-01
DAV:  10    -0.163570703698E+04   -0.62519E-04   -0.40210E-03  3096   0.133E-01    0.347E-01
DAV:  11    -0.163570657121E+04    0.46576E-03   -0.54334E-04  1632   0.261E-01    0.184E-01
DAV:  12    -0.163570700970E+04   -0.43848E-03   -0.55087E-03  3048   0.178E-01    0.173E-01
DAV:  13    -0.163570683618E+04    0.17352E-03   -0.62176E-04  1552   0.825E-02
   1 F= -.16357068E+04 E0= -.16357068E+04  d E =-.230201E-26  mag=    98.0000

  free  energy   TOTEN  =     -1635.70683618 eV
  energy  without entropy=    -1635.70683618  energy(sigma->0) =    -1635.70683618
```

It has 2 electrons more than the nominal charges would give. It started from PET-MAD's structure, with the bonds round one or two ions bent to hold the extra charge, slightly shaken. In 22 steps F fell by 1.34 eV, E0 ended at −1635.7068 eV, and the largest force ended at 0.077 eV/Å. The cell's moment is 98.00 μB, against 96.00 without the defect. The relaxation and the second sampling of k took 177 min of wall time on 16 CPU cores.

Its atoms are H 1, O 2 to 73, Mn 74 to 97, Ni 98 to 109 and Hg 110 to 121. These are the relaxed atoms nearest to the defect, and any others that moved far, with the moments that VASP found in their spheres.

| Atom | From the defect (Å) | Offset x, y, z (Å) | Moved (Å) | Moment (μB) |
|---|---|---|---|---|
| H1 (the defect's) | 0.00 | 0.00 0.00 0.00 |  | 0.01 |
| O25 | 0.98 | 0.50 0.61 −0.59 | 0.30 | 0.02 |
| O38 | 2.20 | 1.36 −0.72 1.57 | 0.13 | 0.03 |
| O41 | 2.23 | −1.41 0.70 1.58 | 0.09 | 0.03 |
| Mn81 | 2.26 | 2.13 0.62 0.42 | 0.17 | 3.02 |
| Mn78 | 2.30 | −0.49 2.14 0.69 | 0.15 | 3.80 |
| Hg121 | 2.32 | −0.66 −1.13 −1.91 | 0.42 | 0.03 |
| O70 | 2.55 | 0.59 −2.42 −0.55 | 0.15 | −0.02 |
| O69 | 2.58 | −2.38 −0.82 −0.55 | 0.15 | −0.03 |
| Ni108 | 2.62 | −0.44 −0.77 2.47 | 0.13 | 1.76 |
| O46 | 2.72 | −1.93 1.82 −0.62 | 0.09 | −0.01 |
| O18 | 2.78 | 1.28 1.92 1.54 | 0.15 | 0.05 |
| O45 | 2.90 | 2.72 −0.87 −0.53 | 0.23 | −0.02 |
| O66 | 3.04 | −1.27 −2.29 1.54 | 0.16 | 0.03 |
| Mn95 | 5.09 | −0.57 −0.92 −4.97 | 0.14 | 3.76 |

VASP's levels round the last filled one were these, in eV.

```
 spin component 1
 k-point     1 :       0.1470   -0.3550    0.4170
  band No.  band energies     occupation
    549       3.9314      1.00000
    550       3.9664      1.00000
    551       4.0105      1.00000
    552       4.0521      1.00000
    553       4.8193      1.00000
    554       5.2241      1.00000
    555       5.6306      0.00000
    556       5.6410      0.00000
    557       5.7251      0.00000
    558       5.7517      0.00000
    559       5.7759      0.00000
    560       5.8221      0.00000
 spin component 2
 k-point     1 :       0.1470   -0.3550    0.4170
  band No.  band energies     occupation
    451       3.1918      1.00000
    452       3.2082      1.00000
    453       3.2339      1.00000
    454       3.2813      1.00000
    455       3.3158      1.00000
    456       3.3720      1.00000
    457       5.8630      0.00000
    458       5.9233      0.00000
    459       5.9329      0.00000
    460       5.9475      0.00000
    461       6.0326      0.00000
    462       6.0881      0.00000
```

The mean potential at the atoms differs from the perfect cell's so that −0.073 eV is added to each, and the perfect cell's highest filled level, 3.901 eV, is taken away. The shares are from VASP's projections on the atoms.

| Spin | Band | Level (eV) | Filling | Atoms spanned | Largest shares |
|---|---|---|---|---|---|
| up | 553 | 0.84 | 1.00 | 4.4 | Mn78 43%, O14 18%, O25 7% |
| up | 554 | 1.25 | 1.00 | 5 | Mn95 41%, O15 11%, O72 9% |
| up | 555 | 1.66 | 0.00 | 47.3 | Mn75 5%, Mn92 5%, Mn93 4% |
| down | 456 | −0.60 | 1.00 | 19.9 | O72 15%, Hg121 10%, O70 7% |
| down | 457 | 1.89 | 0.00 | 27.7 | Hg115 7%, Hg114 7%, Mn92 5% |

An extra carrier sits on Mn95, 5.1 Å away, so this state is a polaron at a distance from the defect, and a nearer ion might bind it more strongly.

VASP's potentials at the atoms were these, in eV.

```
       1 -37.3985       2 -73.8131       3 -74.0419       4 -74.0645       5 -73.9932
       6 -74.0474       7 -74.0633       8 -74.3383       9 -74.3498      10 -74.3292
      11 -74.3171      12 -74.3585      13 -74.2871      14 -73.4947      15 -73.4888
      16 -73.8733      17 -74.0733      18 -73.6897      19 -74.0323      20 -74.1696
      21 -74.0581      22 -74.2677      23 -74.0387      24 -74.0987      25 -74.7925
      26 -73.4937      27 -74.0729      28 -74.0879      29 -73.9977      30 -73.9968
      31 -74.0560      32 -74.3504      33 -74.3595      34 -74.3215      35 -74.3231
      36 -74.3944      37 -74.3263      38 -74.0290      39 -73.8506      40 -73.8158
      41 -73.9125      42 -73.9549      43 -74.0143      44 -74.0455      45 -74.1214
      46 -74.0523      47 -74.1009      48 -74.1757      49 -74.1596      50 -73.9151
      51 -74.0305      52 -74.0673      53 -74.0383      54 -74.0060      55 -74.1186
      56 -74.3345      57 -74.3639      58 -74.3155      59 -74.3262      60 -74.3908
      61 -74.3168      62 -73.9422      63 -73.8502      64 -73.8146      65 -73.9411
      66 -73.9724      67 -74.0131      68 -73.8680      69 -74.2051      70 -74.1287
      71 -74.2691      72 -73.7386      73 -74.1801      74 -76.7487      75 -76.8297
      76 -76.7162      77 -76.6828      78 -75.2819      79 -76.6337      80 -76.4497
      81 -76.6823      82 -76.8001      83 -76.8609      84 -76.7315      85 -76.6639
      86 -76.7142      87 -76.6409      88 -76.3728      89 -76.5683      90 -76.8136
      91 -76.8665      92 -76.7414      93 -76.6831      94 -76.7699      95 -75.1972
      96 -76.4910      97 -76.5525      98 -92.0218      99 -92.1144     100 -92.1210
     101 -91.9979     102 -91.9262     103 -92.0951     104 -92.0523     105 -91.9650
     106 -91.9633     107 -91.9991     108 -92.1786     109 -92.0428     110 -43.1900
     111 -43.1826     112 -43.1004     113 -43.0915     114 -43.1998     115 -43.1957
     116 -43.0105     117 -43.0722     118 -43.1990     119 -43.1905     120 -43.1170
     121 -43.1817
```

Mn95, 5.1 Å away, lies 1.5 V from the far atoms' median, and its moment has gone from 3.08 to 3.76 μB, so it holds a carrier. So the alignment leaves out O15, O26, O64, O68 and Mn95.

The point-charge model gives +0.076 eV for the images. Beyond 4.33 Å the 84 remaining far atoms' potentials differ from the model's by −0.084 V, with a scatter of 0.106 V. So E_corr = 0.076 − (−1)(−0.084) = −0.008 eV.

E_defect − E_perfect = −1635.7068 − (−1637.9310) = 2.224 eV.

With the second sampling of k the same atoms gave this.

```
   1 F= -.16357046E+04 E0= -.16357046E+04  d E =-.163274E-20  mag=    98.0090
```

There the difference is −1635.7046 − (−1637.9315) = 2.227 eV. The error bar is √(0.003² + 0.106² + 0.001²), which is rounded to 0.11 eV.

Against the pure elements, with E_F = 0, E_f = 2.224 + (−0.008) − (−3.410) + (−1)(3.907) = 1.72 ± 0.11 eV. It becomes 1.72 − (−1.63) = 3.35 eV when O-rich and 1.72 − (−1.20) = 2.91 eV when O-poor.

##### Charge −1, another start, started in void 1, away from the host's anions

VASP printed this energy after each step of the relaxation, in eV, and then these last iterations.

```
   1 F= -.16331601E+04 E0= -.16331601E+04  d E =-.154928E-03  mag=    93.9977
   1 F= -.16333419E+04 E0= -.16333418E+04  d E =-.163334E+04  mag=    93.9997
   2 F= -.16334476E+04 E0= -.16334476E+04  d E =-.163345E+04  mag=    94.0000
   3 F= -.16334550E+04 E0= -.16334550E+04  d E =-.163346E+04  mag=    94.0000
   4 F= -.16334589E+04 E0= -.16334589E+04  d E =-.163346E+04  mag=    94.0000
   5 F= -.16334583E+04 E0= -.16334583E+04  d E =-.163346E+04  mag=    94.0001
   6 F= -.16334527E+04 E0= -.16334527E+04  d E =-.163345E+04  mag=    94.0001
   7 F= -.16334596E+04 E0= -.16334595E+04  d E =-.163346E+04  mag=    94.0000
   8 F= -.16334587E+04 E0= -.16334586E+04  d E =-.163346E+04  mag=    94.0000
   9 F= -.16334600E+04 E0= -.16334599E+04  d E =-.163346E+04  mag=    94.0000
  10 F= -.16334587E+04 E0= -.16334587E+04  d E =-.163346E+04  mag=    94.0000
  11 F= -.16334609E+04 E0= -.16334609E+04  d E =-.163346E+04  mag=    94.0000
  12 F= -.16334596E+04 E0= -.16334595E+04  d E =-.163346E+04  mag=    94.0000
   1 F= -.16334609E+04 E0= -.16334608E+04  d E =-.525247E-04  mag=    94.0000

       N       E                     dE             d eps       ncg     rms          rms(c)
...
DAV:   6    -0.163346860716E+04    0.20005E-02   -0.98015E-03  3088   0.273E-01    0.676E-01
DAV:   7    -0.163346170448E+04    0.69027E-02   -0.14879E-02  3328   0.472E-01    0.590E-01
DAV:   8    -0.163346131796E+04    0.38652E-03   -0.79333E-03  2808   0.358E-01    0.304E-01
DAV:   9    -0.163346074816E+04    0.56980E-03   -0.30995E-03  2520   0.190E-01    0.188E-01
DAV:  10    -0.163346088667E+04   -0.13851E-03   -0.29476E-03  2760   0.982E-02    0.142E-01
DAV:  11    -0.163346087494E+04    0.11724E-04   -0.34024E-04  1296   0.576E-02
   1 F= -.16334609E+04 E0= -.16334608E+04  d E =-.525247E-04  mag=    94.0000

  free  energy   TOTEN  =     -1633.46087494 eV
  energy  without entropy=    -1633.46082242  energy(sigma->0) =    -1633.46084868
```

It started from the perfect crystal's positions, slightly shaken. In 14 steps F fell by 0.30 eV, E0 ended at −1633.4608 eV, and the largest force ended at 0.055 eV/Å. The cell's moment is 94.00 μB, against 96.00 without the defect. The relaxation and the second sampling of k took 51 min of wall time on 16 CPU cores.

Its atoms are H 1, O 2 to 73, Mn 74 to 97, Ni 98 to 109 and Hg 110 to 121. These are the relaxed atoms nearest to the defect, and any others that moved far, with the moments that VASP found in their spheres.

| Atom | From the defect (Å) | Offset x, y, z (Å) | Moved (Å) | Moment (μB) |
|---|---|---|---|---|
| H1 (the defect's) | 0.00 | 0.00 0.00 0.00 |  | 0.33 |
| O8 | 2.20 | −0.55 1.43 −1.58 | 0.04 | −0.01 |
| O13 | 2.21 | −0.99 1.19 1.57 | 0.04 | 0.00 |
| O34 | 2.25 | 1.58 0.24 1.58 | 0.04 | −0.02 |
| O36 | 2.25 | 1.57 −0.32 −1.58 | 0.03 | −0.01 |
| O33 | 2.26 | −0.54 −1.52 1.58 | 0.04 | −0.02 |
| O35 | 2.27 | −1.01 −1.28 −1.58 | 0.04 | −0.02 |
| Mn85 | 2.56 | 0.01 −0.03 2.56 | 0.03 | 3.01 |
| Mn84 | 2.56 | 0.01 −0.05 −2.56 | 0.03 | 3.04 |
| Hg111 | 2.91 | 0.02 2.86 0.50 | 0.02 | 0.05 |
| Hg110 | 2.91 | −2.50 1.40 −0.49 | 0.02 | 0.05 |
| Hg118 | 2.91 | 2.51 1.40 −0.49 | 0.02 | 0.05 |
| Hg119 | 2.93 | −2.49 −1.48 0.48 | 0.02 | 0.05 |
| Hg115 | 2.96 | 2.52 −1.48 0.49 | 0.01 | 0.05 |

VASP's levels round the last filled one were these, in eV.

```
 spin component 1
 k-point     1 :       0.1470   -0.3550    0.4170
  band No.  band energies     occupation
    547       3.8530      1.00000
    548       3.8668      1.00000
    549       3.9244      1.00000
    550       3.9375      1.00000
    551       4.2664      1.00000
    552       5.5457      0.99948
    553       5.6384      0.00052
    554       5.6798      0.00000
    555       5.6876      0.00000
    556       5.7494      0.00000
    557       5.7681      0.00000
    558       5.8217      0.00000
 spin component 2
 k-point     1 :       0.1470   -0.3550    0.4170
  band No.  band energies     occupation
    453       3.1503      1.00000
    454       3.1685      1.00000
    455       3.1857      1.00000
    456       3.2304      1.00000
    457       3.3124      1.00000
    458       3.3603      1.00000
    459       5.8942      0.00000
    460       5.9154      0.00000
    461       5.9228      0.00000
    462       5.9479      0.00000
    463       5.9620      0.00000
    464       5.9759      0.00000
```

The mean potential at the atoms differs from the perfect cell's so that −0.051 eV is added to each, and the perfect cell's highest filled level, 3.901 eV, is taken away. The shares are from VASP's projections on the atoms.

| Spin | Band | Level (eV) | Filling | Atoms spanned | Largest shares |
|---|---|---|---|---|---|
| up | 551 | 0.31 | 1.00 | 12.5 | H1 24%, O8 6%, O13 6% |
| up | 552 | 1.59 | 1.00 | 63.9 | Mn74 4%, Mn91 3%, Mn82 3% |
| up | 553 | 1.69 | 0.00 | 60.3 | Mn79 4%, Mn74 4%, Mn90 4% |
| down | 458 | −0.59 | 1.00 | 19.3 | Ni106 16%, O26 10%, O53 7% |
| down | 459 | 1.94 | 0.00 | 32.5 | Hg115 7%, Hg118 7%, Hg119 6% |

The orbital that holds the electron, or part of it, spans 63.9 atoms and lies near the conduction band's edge, so the electron has gone to the band. Another start for this charge left no carrier in a band, and that one counts as the defect's own state. Its cell's energy is 2.25 eV lower than this.

##### Its transition levels

Its lowest states cross where E_F = (0.14 − (−1.01))/1 = 1.15 eV, from +1 to 0 and E_F = (1.72 − (0.14))/1 = 1.58 eV, from 0 to −1.

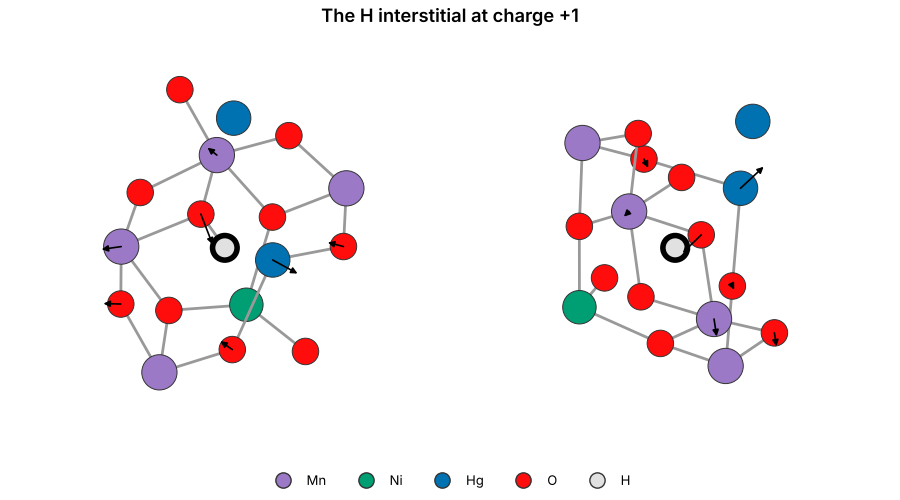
The relaxed atoms within 3.6 Å of the H interstitial at charge +1, in two views. The defect's own atom has a thick black ring. An arrow starts at an atom's new place and shows the move that brought it there, 3 times enlarged, where that is over 0.1 Å.

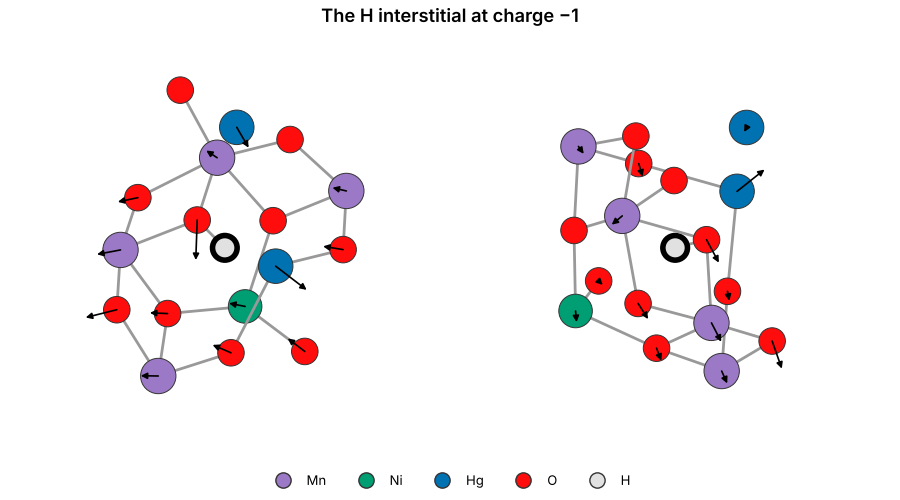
The relaxed atoms within 3.6 Å of the H interstitial at charge −1, in two views. The defect's own atom has a thick black ring. An arrow starts at an atom's new place and shows the move that brought it there, 3 times enlarged, where that is over 0.1 Å.

### All the dopants' energies

| Dopant | Charge | O-rich (eV) | O-poor (eV) | Error bar (eV) |
|---|---|---|---|---|
| Na-on-Hg substitute | −1 | −0.13 | −0.24 | 0.05 |
| Al-on-Mn substitute | −1 | 1.05 | 1.49 | 0.06 |
| La-on-Hg substitute | +1 | −0.25 | −0.69 | 0.04 |
| Sc-on-Ni substitute | +1 | −0.19 | −0.63 | 0.05 |
| Sc-on-Ni substitute | 0 | 1.20 | 0.76 | 0.01 |
| Sc-on-Ni substitute | −1 | 2.73 | 2.29 | 0.09 |
| N-on-O substitute | +1 | 3.94 | 3.06 | 0.04 |
| N-on-O substitute | 0 | 4.01 | 3.14 | 0.01 |
| N-on-O substitute | −1 | 5.17 | 4.29 | 0.06 |
| F-on-O substitute | +1 | 0.29 | −0.03 | 0.04 |
| F-on-O substitute | 0 | 1.21 | 0.90 | 0.01 |
| F-on-O substitute | −1 | 2.84 | 2.53 | 0.11 |
| H interstitial | +1 | 0.63 | 0.19 | 0.06 |
| H interstitial | 0 | 1.78 | 1.34 | 0.01 |
| H interstitial | −1 | 3.35 | 2.91 | 0.11 |

These are for a Fermi level at the valence band's top. A value that stays negative at the crystal's own Fermi level means that the dopant would alloy with it, or form a compound that wasn't counted.

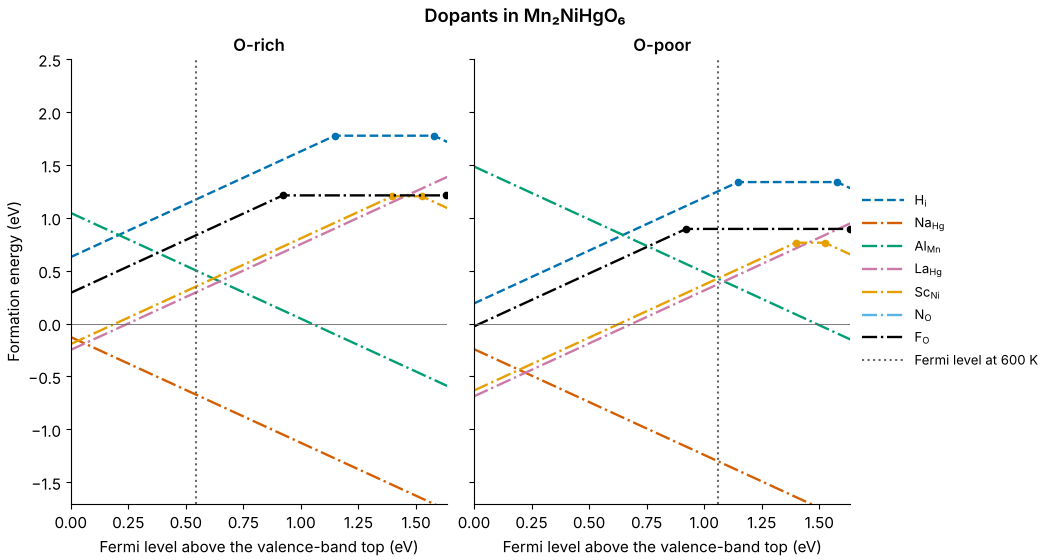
Each dopant's formation energy against the Fermi level, in the lowest of the charge states that gave an energy, under O-rich and O-poor conditions. A line's slope is the charge, and a dot is a transition level. Each dopant is as rich as its element and the binaries that were calculated allow, and its subscript is the site that it takes, or i between the sites. The dotted line is the Fermi level at which the undoped crystal is neutral at 600 K. Lines above 2.5 eV or below −1.7 eV are cut off.

| Dopant | Transition levels (eV above the valence band's top) |
|---|---|
| Na-on-Hg substitute | −1 throughout, of the charges tried |
| Al-on-Mn substitute | −1 throughout, of the charges tried |
| La-on-Hg substitute | +1 throughout, of the charges tried |
| Sc-on-Ni substitute | (+1/0) at 1.40 ± 0.05; (0/−1) at 1.52 ± 0.09; at 0 the electron is mainly on a host Mn |
| N-on-O substitute | (+1/0) at 0.07 ± 0.04; (0/−1) at 1.15 ± 0.06 |
| F-on-O substitute | (+1/0) at 0.92 ± 0.04; (0/−1) at 1.63 ± 0.10; at 0 the electron is mainly on a host Mn |
| H interstitial | (+1/0) at 1.15 ± 0.06; (0/−1) at 1.58 ± 0.11; at 0 the electron is mainly on a host Mn |

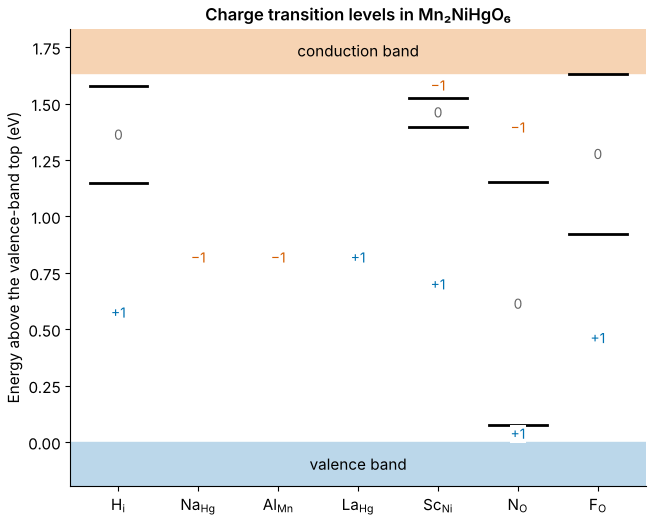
Each dopant's transition levels in the gap, as black bars, with the charge that it takes for a Fermi level between them. Only some charges were tried, so a level can be missing, most of all for a dear defect. One without a bar keeps one of those charges across the gap, and a range too narrow for a label has none.

### What doping would give

For each dopant the neutrality of the crystal was solved again, with 1.0×10¹⁸ of its atoms per cm³ put in whether or not they would dissolve. The native defects reach equilibrium with them at 600 K, and all are then frozen and cooled to 300 K. Where native defects are cheap they take up a dopant's charge, and the carriers stay near the undoped crystal's, which has 3.5×10¹⁶ holes and under 1 electrons per cm³ when O-rich and 4.0×10⁴ holes and 1.9×10⁹ electrons per cm³ when O-poor.

| Dopant | Condition | Fermi level at 600 K (eV) | Commonest native defect (cm⁻³) | Fermi level at 300 K (eV) | Free holes (cm⁻³) | Free electrons (cm⁻³) | Self-trapped carriers (cm⁻³) | The sought free carrier, middle 68% of 150 draws from the error bars |
|---|---|---|---|---|---|---|---|---|
| Na-on-Hg substitute | O-rich | 0.37 | Mn-on-Ni antisite, 3.0×10¹⁶ | 0.16 | 9.4×10¹⁷ | under 1 | not calculated | holes, 7.1×10¹⁷ to 9.7×10¹⁷ |
| Na-on-Hg substitute | O-poor | 1.03 | Mn-on-Ni antisite, 4.5×10¹⁹ | 0.94 | 6.8×10⁴ | 1.1×10⁹ | not calculated | holes, 1.9×10⁴ to 3.1×10⁵ |
| Al-on-Mn substitute | O-rich | 0.37 | Mn-on-Ni antisite, 3.0×10¹⁶ | 0.16 | 9.4×10¹⁷ | under 1 | not calculated | holes, 7.1×10¹⁷ to 9.7×10¹⁷ |
| Al-on-Mn substitute | O-poor | 1.03 | Mn-on-Ni antisite, 4.5×10¹⁹ | 0.94 | 6.8×10⁴ | 1.1×10⁹ | not calculated | holes, 1.9×10⁴ to 3.1×10⁵ |
| La-on-Hg substitute | O-rich | 0.63 | Hg vacancy, 5.0×10¹⁷ | 0.29 | 6.6×10¹⁵ | under 1 | not calculated | electrons, under 1 to 9.1×10⁴ |
| La-on-Hg substitute | O-poor | 1.08 | Mn-on-Ni antisite, 4.4×10¹⁹ | 0.97 | 2.8×10⁴ | 2.8×10⁹ | not calculated | electrons, 6.6×10⁸ to 6.1×10¹⁵ |
| Sc-on-Ni substitute | O-rich | 0.63 | Hg vacancy, 5.0×10¹⁷ | 0.29 | 6.6×10¹⁵ | under 1 | not calculated | electrons, under 1 |
| Sc-on-Ni substitute | O-poor | 1.08 | Mn-on-Ni antisite, 4.4×10¹⁹ | 0.97 | 2.7×10⁴ | 2.8×10⁹ | not calculated | electrons, 5.3×10⁸ to 2.4×10¹¹ |
| N-on-O substitute | O-rich | 0.54 | Hg vacancy, 1.8×10¹⁶ | 0.25 | 3.4×10¹⁶ | under 1 | not calculated | holes, 1.1×10¹⁶ to 9.5×10¹⁶ |
| N-on-O substitute | O-poor | 1.06 | Mn-on-Ni antisite, 4.4×10¹⁹ | 0.96 | 3.6×10⁴ | 2.2×10⁹ | not calculated | holes, 6.2×10³ to 1.9×10⁵ |
| F-on-O substitute | O-rich | 0.63 | Hg vacancy, 5.0×10¹⁷ | 0.31 | 3.1×10¹⁵ | under 1 | not calculated | electrons, under 1 to 3.8×10⁶ |
| F-on-O substitute | O-poor | 1.06 | Mn-on-Ni antisite, 4.4×10¹⁹ | 0.96 | 3.3×10⁴ | 2.3×10⁹ | not calculated | electrons, 5.8×10⁸ to 1.4×10¹⁰ |
| H interstitial | O-rich | 0.63 | Hg vacancy, 5.0×10¹⁷ | 0.29 | 6.6×10¹⁵ | under 1 | not calculated | electrons, under 1 |
| H interstitial | O-poor | 1.08 | Mn-on-Ni antisite, 4.4×10¹⁹ | 0.98 | 1.9×10⁴ | 4.1×10⁹ | not calculated | electrons, 8.2×10⁸ to 1.9×10¹² |

### Limits

Each dopant was tried on one site, from one start for each charge, and all of hydrogen's charges started from its neutral structure, and −1 was also started in the void furthest from the anions, where it may have bonded to a cation. One that would rather sit elsewhere, or pair with a native defect, could compensate itself, and that wasn't tested. The error bars leave out the cell's size and the functional.

## Optical transitions of the defects in polymorph S2 of Mn₂NiHgO₆

Light moves an electron faster than the atoms can follow. So a defect absorbs at its level's distance from a band plus the energy by which its new charge then relaxes, and emits at that distance less the relaxation of its old one. Each of those relaxation energies needs one charge calculated with the atoms where the other charge had left them.

The supercell of 120 atoms, the settings of VASP's r²SCAN+rVV10+U, the formation energy and the crystal's chemical potentials are those of the native point defects. There the perfect cell's energy was −1637.9310 eV, and the band edges gave E_v = 3.907 eV and a gap of 1.64 eV.

In such a cell the atoms screen the old charge q′, and only the electrons screen the new one, q. A unit charge's images cost 0.1552 eV with the electronic permittivity (as DFT gave it for the dielectric response, with principal values of 6.62, 7.54 and 7.54) and 0.0760 eV with the static one, so the relaxed atoms hold a charge p = −q′(1 − 0.0760/0.1552). After Gake, Kumagai, Freysoldt and Oba, the correction is then the old charge's own, less 0.1552(q′ + p)², plus 0.1552(q + p)², less (q + p)C + (q − q′)C′. C is the constant by which the sudden change of potential at the far atoms differs from a point charge's, and C′ is the old charge's such constant, from its table. That point charge is put on the atom with the largest share of the orbital, if that is over a quarter, and otherwise on the defect. A transition's error bar has those two constants' scatter and the two states' change with k. Levels in the gap were taken with common defects first. The list needn't be complete, and some of its defects may be rare.

### The Mn-on-Ni antisite (+2/+1)

Among the native defects, the two relaxed states gave these values.

| State | E_defect − E_perfect (eV) | Far atoms' constant (V) | E_corr (eV) | E_f against the pure elements, at E_F = 0 (eV) |
|---|---|---|---|---|
| Mn-on-Ni antisite at +2 | −13.978 | 0.054 | 0.197 | −2.82 |
| Mn-on-Ni antisite at +1 | −9.586 | 0.014 | 0.062 | −2.47 |

At charge +2, with the atoms of charge +1, VASP ended with these iterations and levels, in eV.

```
       N       E                     dE             d eps       ncg     rms          rms(c)
...
DAV:  19    -0.165159583872E+04   -0.12690E-02   -0.28404E-02  3248   0.476E-01    0.264E+00
DAV:  20    -0.165159358793E+04    0.22508E-02   -0.21717E-02  2920   0.364E-01    0.120E+00
DAV:  21    -0.165159422392E+04   -0.63599E-03   -0.12260E-02  3040   0.190E-01    0.866E-01
DAV:  22    -0.165159355615E+04    0.66777E-03   -0.45930E-03  3064   0.160E-01    0.424E-01
DAV:  23    -0.165159382548E+04   -0.26932E-03   -0.45028E-03  3048   0.119E-01    0.130E-01
DAV:  24    -0.165159393614E+04   -0.11066E-03   -0.29362E-04  1264   0.516E-02
   1 F= -.16515939E+04 E0= -.16515887E+04  d E =-.103889E-01  mag=    97.0036

  free  energy   TOTEN  =     -1651.59393614 eV
  energy  without entropy=    -1651.58354724  energy(sigma->0) =    -1651.58874169

 spin component 1
 k-point     1 :       0.1470   -0.3550    0.4170
  band No.  band energies     occupation
    548       3.7334      1.00000
    549       3.7984      1.00000
    550       3.8059      1.00000
    551       3.9314      1.00000
    552       3.9953      0.98704
    553       4.0193      0.70071
    554       4.0337      0.31225
    555       4.6622      0.00000
    556       5.4899      0.00000
    557       5.5507      0.00000
    558       5.6363      0.00000
    559       5.6652      0.00000
 spin component 2
 k-point     1 :       0.1470   -0.3550    0.4170
  band No.  band energies     occupation
    451       3.1253      1.00000
    452       3.1351      1.00000
    453       3.1732      1.00000
    454       3.1781      1.00000
    455       3.2206      1.00000
    456       3.2686      1.00000
    457       5.8690      0.00000
    458       5.8802      0.00000
    459       5.9135      0.00000
    460       5.9238      0.00000
    461       5.9501      0.00000
    462       5.9785      0.00000
```

This single point took 12 min of wall time on 16 CPU cores. Its potentials at the atoms were these, and are compared with those of the old charge's relaxed cell. Its atoms are O 1 to 72, Mn 73 to 97, Ni 98 to 108 and Hg 109 to 120.

```
       1 -74.5929       2 -73.9069       3 -73.9133       4 -74.1091       5 -74.7288
       6 -73.9162       7 -74.2082       8 -74.4247       9 -74.5878      10 -74.1816
      11 -74.2386      12 -74.5019      13 -73.8733      14 -74.6284      15 -74.4732
      16 -73.8898      17 -73.8949      18 -74.1340      19 -74.3902      20 -74.1652
      21 -74.1675      22 -74.4155      23 -74.3108      24 -74.1714      25 -74.1396
      26 -73.9004      27 -73.9121      28 -74.7492      29 -74.1777      30 -73.9165
      31 -74.1980      32 -74.3635      33 -74.4092      34 -74.2042      35 -74.2089
      36 -74.4112      37 -73.8709      38 -74.0657      39 -74.0933      40 -73.8874
      41 -73.8970      42 -74.1764      43 -74.3834      44 -74.1557      45 -74.1562
      46 -74.3533      47 -74.3360      48 -74.1780      49 -74.1191      50 -73.8900
      51 -73.9105      52 -74.1369      53 -74.1880      54 -73.9187      55 -74.2046
      56 -74.5131      57 -74.3911      58 -74.2082      59 -74.2118      60 -74.3284
      61 -73.8677      62 -74.1164      63 -74.1223      64 -73.8827      65 -73.8959
      66 -74.6452      67 -74.2813      68 -74.1676      69 -74.1619      70 -74.2948
      71 -74.4115      72 -74.1659      73 -76.9920      74 -76.6940      75 -76.5682
      76 -76.8802      77 -76.6573      78 -76.8996      79 -76.8848      80 -76.5380
      81 -77.0289      82 -76.6832      83 -76.5699      84 -76.8800      85 -76.6578
      86 -76.9403      87 -76.7370      88 -76.5400      89 -76.9384      90 -77.0011
      91 -76.6835      92 -76.5663      93 -76.8776      94 -76.6581      95 -76.9632
      96 -76.7112      97 -76.5329      98 -92.2239      99 -92.0055     100 -92.0010
     101 -92.3493     102 -92.0039     103 -92.0060     104 -92.3434     105 -92.2219
     106 -92.0053     107 -92.0030     108 -92.3340     109 -43.0155     110 -43.1305
     111 -43.0295     112 -42.9687     113 -43.0455     114 -43.0913     115 -43.0109
     116 -42.9799     117 -43.0208     118 -43.0548     119 -43.0221     120 -42.9833
```

Here p = −0.510, and C = 0.153 V with a scatter of 0.182 V, so the correction is 0.062 − 0.1552 × (0.490)² + 0.1552 × (1.490)² − (1.490)(0.153) − (+1)(0.014) = +0.129 eV. Charge +2 then relaxes by (−1651.5887 + (0.129)) − (−1651.9087 + (0.197)) = 0.25 eV. At these atoms the hole is spread widely enough to count as a band's, so the defect's own relaxation energy may be larger than this.

At charge +1, with the atoms of charge +2, VASP ended with these iterations and levels, in eV.

```
       N       E                     dE             d eps       ncg     rms          rms(c)
...
DAV:  16    -0.164711166451E+04    0.19111E-01   -0.11375E-01  3816   0.931E-01    0.125E+00
DAV:  17    -0.164712718619E+04   -0.15522E-01   -0.23851E-01  3232   0.873E-01    0.980E-01
DAV:  18    -0.164711482953E+04    0.12357E-01   -0.30988E-02  3536   0.463E-01    0.592E-01
DAV:  19    -0.164711261429E+04    0.22152E-02   -0.49096E-02  3056   0.352E-01    0.255E-01
DAV:  20    -0.164711319824E+04   -0.58395E-03   -0.42936E-03  2416   0.141E-01    0.175E-01
DAV:  21    -0.164711343589E+04   -0.23765E-03   -0.28759E-04  1328   0.480E-02
   1 F= -.16471134E+04 E0= -.16471134E+04  d E =-.507188E-22  mag=    98.0049

  free  energy   TOTEN  =     -1647.11343589 eV
  energy  without entropy=    -1647.11343589  energy(sigma->0) =    -1647.11343589

 spin component 1
 k-point     1 :       0.1470   -0.3550    0.4170
  band No.  band energies     occupation
    549       3.7858      1.00000
    550       3.8120      1.00000
    551       3.8412      1.00000
    552       3.8817      1.00000
    553       3.9022      1.00000
    554       4.9385      1.00000
    555       5.2410      0.00000
    556       5.5705      0.00000
    557       5.6238      0.00000
    558       5.6573      0.00000
    559       5.6891      0.00000
    560       5.7207      0.00000
 spin component 2
 k-point     1 :       0.1470   -0.3550    0.4170
  band No.  band energies     occupation
    451       3.0904      1.00000
    452       3.1037      1.00000
    453       3.1248      1.00000
    454       3.1451      1.00000
    455       3.1587      1.00000
    456       3.2170      1.00000
    457       5.8496      0.00000
    458       5.8747      0.00000
    459       5.8916      0.00000
    460       5.9158      0.00000
    461       5.9278      0.00000
    462       5.9430      0.00000
```

This single point took 13 min of wall time on 16 CPU cores. Its potentials at the atoms were these, and are compared with those of the old charge's relaxed cell. Its atoms are O 1 to 72, Mn 73 to 97, Ni 98 to 108 and Hg 109 to 120.

```
       1 -74.2103       2 -74.0116       3 -74.0293       4 -73.9406       5 -74.2706
       6 -74.0303       7 -74.3180       8 -74.2542       9 -74.4249      10 -74.3171
      11 -74.3352      12 -74.3067      13 -74.0187      14 -74.2777      15 -73.9736
      16 -74.0367      17 -74.0307      18 -73.9644      19 -74.2398      20 -74.3033
      21 -74.3286      22 -74.2819      23 -74.1698      24 -74.3339      25 -73.9933
      26 -74.0023      27 -74.0238      28 -74.2061      29 -73.9374      30 -74.0194
      31 -74.3128      32 -74.1882      33 -74.2618      34 -74.3402      35 -74.3166
      36 -74.2527      37 -74.0230      38 -73.9577      39 -73.9843      40 -74.0303
      41 -74.0295      42 -73.9916      43 -74.2859      44 -74.2994      45 -74.3330
      46 -74.1987      47 -74.2590      48 -74.3321      49 -73.9421      50 -73.9987
      51 -74.0296      52 -73.9209      53 -73.9601      54 -74.0171      55 -74.3347
      56 -74.3040      57 -74.1581      58 -74.3278      59 -74.3330      60 -74.1823
      61 -74.0202      62 -73.9901      63 -73.9969      64 -74.0303      65 -74.0268
      66 -73.9839      67 -74.2041      68 -74.3102      69 -74.3310      70 -74.1806
      71 -74.3493      72 -74.3395      73 -76.6636      74 -76.8075      75 -76.6762
      76 -76.6838      77 -76.8134      78 -76.5982      79 -76.6629      80 -76.6844
      81 -76.8223      82 -76.8043      83 -76.6733      84 -76.6615      85 -76.8117
      86 -76.7446      87 -76.6365      88 -76.6872      89 -76.0262      90 -76.7755
      91 -76.8087      92 -76.6688      93 -76.5383      94 -76.8171      95 -76.8440
      96 -76.6076      97 -76.6775      98 -92.0474      99 -92.1230     100 -92.1332
     101 -92.0933     102 -92.1193     103 -92.1326     104 -92.0893     105 -92.0442
     106 -92.1205     107 -92.1315     108 -92.1157     109 -43.0860     110 -43.0617
     111 -43.0766     112 -43.1128     113 -43.0987     114 -43.0475     115 -43.0633
     116 -43.1225     117 -43.0802     118 -43.0318     119 -43.0839     120 -43.1328
```

Here p = −1.021, and C = −0.072 V with a scatter of 0.068 V, so the correction is 0.197 − 0.1552 × (0.979)² + 0.1552 × (−0.021)² − (−0.021)(−0.072) − (−1)(0.054) = +0.100 eV. Charge +1 then relaxes by (−1647.1134 + (0.100)) − (−1647.5174 + (0.062)) = 0.44 eV.

The level is the difference of the two formation energies, −2.47 − (−2.82) = 0.35 eV above the valence band. A carrier spread out at the other charge's atoms, so the marked energies may be only bounds, with no band shape.

| The carrier comes from or goes to the | Zero-phonon line (eV) | Absorption (eV) | Emission (eV) | Width at 300 K (eV) |
|---|---|---|---|---|
| conduction band | 1.64 − 0.35 = 1.29 | 1.29 + 0.25 = 1.54 ± 0.28 or more | 1.29 − 0.44 = 0.84 ± 0.08 |  |
| valence band | 0.35 | 0.35 + 0.44 = 0.79 ± 0.08 | 0.35 − 0.25 = 0.10 ± 0.28 or less |  |

### The Mn-on-Ni antisite (+1/0)

Among the native defects, the two relaxed states gave these values.

| State | E_defect − E_perfect (eV) | Far atoms' constant (V) | E_corr (eV) | E_f against the pure elements, at E_F = 0 (eV) |
|---|---|---|---|---|
| Mn-on-Ni antisite at +1 | −9.586 | 0.014 | 0.062 | −2.47 |
| Mn-on-Ni antisite at 0 | −4.765 | 0.000 | 0.000 | −1.61 |

At charge +1, with the atoms of charge 0, VASP ended with these iterations and levels, in eV.

```
       N       E                     dE             d eps       ncg     rms          rms(c)
...
DAV:  16    -0.164715023945E+04    0.13040E-01   -0.13692E-01  3720   0.103E+00    0.129E+00
DAV:  17    -0.164716096437E+04   -0.10725E-01   -0.22222E-01  3256   0.910E-01    0.853E-01
DAV:  18    -0.164715189829E+04    0.90661E-02   -0.23118E-02  3304   0.411E-01    0.556E-01
DAV:  19    -0.164714995366E+04    0.19446E-02   -0.54844E-02  2992   0.374E-01    0.259E-01
DAV:  20    -0.164715023250E+04   -0.27884E-03   -0.58283E-03  2672   0.176E-01    0.137E-01
DAV:  21    -0.164715044916E+04   -0.21667E-03   -0.99574E-04  1848   0.679E-02
   1 F= -.16471504E+04 E0= -.16471504E+04  d E =-.253361E-06  mag=    98.0063

  free  energy   TOTEN  =     -1647.15044916 eV
  energy  without entropy=    -1647.15044891  energy(sigma->0) =    -1647.15044904

 spin component 1
 k-point     1 :       0.1470   -0.3550    0.4170
  band No.  band energies     occupation
    549       3.8633      1.00000
    550       3.8851      1.00000
    551       3.9265      1.00000
    552       4.0215      1.00000
    553       4.0903      1.00000
    554       4.1046      1.00000
    555       4.2355      0.00000
    556       5.4933      0.00000
    557       5.5282      0.00000
    558       5.6297      0.00000
    559       5.6501      0.00000
    560       5.7168      0.00000
 spin component 2
 k-point     1 :       0.1470   -0.3550    0.4170
  band No.  band energies     occupation
    451       3.2165      1.00000
    452       3.2389      1.00000
    453       3.2517      1.00000
    454       3.2755      1.00000
    455       3.3126      1.00000
    456       3.3708      1.00000
    457       5.8807      0.00000
    458       5.8911      0.00000
    459       5.9293      0.00000
    460       5.9536      0.00000
    461       5.9622      0.00000
    462       6.0048      0.00000
```

This single point took 5 min of wall time on 16 CPU cores. Its potentials at the atoms were these, and are compared with those of the old charge's relaxed cell. Its atoms are O 1 to 72, Mn 73 to 97, Ni 98 to 108 and Hg 109 to 120.

```
       1 -74.7276       2 -73.7824       3 -73.7974       4 -74.1915       5 -74.5673
       6 -73.7928       7 -74.1216       8 -74.4427       9 -74.5575      10 -74.1240
      11 -74.1296      12 -74.5601      13 -73.7519      14 -74.4181      15 -74.3370
      16 -73.7640      17 -73.7635      18 -74.2383      19 -74.3986      20 -74.0672
      21 -74.0915      22 -74.4165      23 -74.3698      24 -74.0856      25 -74.1144
      26 -73.7738      27 -73.7949      28 -74.9844      29 -74.2444      30 -73.7951
      31 -74.1161      32 -74.4569      33 -74.4628      34 -74.1183      35 -74.1299
      36 -74.4465      37 -73.7499      38 -74.1202      39 -74.1352      40 -73.7620
      41 -73.7639      42 -74.2178      43 -74.4262      44 -74.0690      45 -74.0866
      46 -74.3692      47 -74.4299      48 -74.0794      49 -74.1626      50 -73.7747
      51 -73.8022      52 -74.1920      53 -74.2180      54 -73.7932      55 -74.1038
      56 -74.4672      57 -74.4308      58 -74.1204      59 -74.1151      60 -74.4196
      61 -73.7475      62 -74.1870      63 -74.1784      64 -73.7631      65 -73.7639
      66 -74.5261      67 -74.3498      68 -74.0608      69 -74.0850      70 -74.3969
      71 -74.3847      72 -74.0848      73 -77.0381      74 -76.6008      75 -76.4704
      76 -76.8951      77 -76.5638      78 -76.9219      79 -76.9162      80 -76.4382
      81 -77.0979      82 -76.5989      83 -76.4741      84 -76.9730      85 -76.5626
      86 -77.0195      87 -76.7719      88 -76.4317      89 -76.2639      90 -77.0102
      91 -76.5920      92 -76.4697      93 -76.8768      94 -76.5629      95 -76.9509
      96 -76.7741      97 -76.4375      98 -92.3137      99 -91.8641     100 -91.8583
     101 -92.4279     102 -91.8681     103 -91.8609     104 -92.4025     105 -92.3104
     106 -91.8665     107 -91.8599     108 -92.4467     109 -43.0333     110 -43.1563
     111 -43.0660     112 -42.9619     113 -43.0344     114 -43.1513     115 -43.0552
     116 -42.9685     117 -43.0249     118 -43.1089     119 -43.0606     120 -42.9603
```

Here p = 0.000, and C = 0.071 V with a scatter of 0.073 V, so the correction is 0.000 − 0.1552 × (0.000)² + 0.1552 × (1.000)² − (1.000)(0.071) − (+1)(0.000) = +0.084 eV. Charge +1 then relaxes by (−1647.1505 + (0.084)) − (−1647.5174 + (0.062)) = 0.39 eV.

At charge 0, with the atoms of charge +1, VASP ended with these iterations and levels, in eV.

```
       N       E                     dE             d eps       ncg     rms          rms(c)
...
DAV:  17    -0.164242631802E+04   -0.23536E-01   -0.43775E-01  3224   0.115E+00    0.127E+00
DAV:  18    -0.164241031775E+04    0.16000E-01   -0.71219E-02  2920   0.594E-01    0.932E-01
DAV:  19    -0.164240162242E+04    0.86953E-02   -0.71089E-02  3104   0.440E-01    0.318E-01
DAV:  20    -0.164240172530E+04   -0.10288E-03   -0.14053E-02  2712   0.196E-01    0.141E-01
DAV:  21    -0.164240210134E+04   -0.37604E-03   -0.24863E-03  2592   0.943E-02    0.144E-01
DAV:  22    -0.164240218490E+04   -0.83559E-04   -0.31760E-04  1288   0.543E-02
   1 F= -.16424022E+04 E0= -.16424022E+04  d E =-.416881E-16  mag=    93.0037

  free  energy   TOTEN  =     -1642.40218490 eV
  energy  without entropy=    -1642.40218490  energy(sigma->0) =    -1642.40218490

 spin component 1
 k-point     1 :       0.1470   -0.3550    0.4170
  band No.  band energies     occupation
    547       3.7897      1.00000
    548       3.8201      1.00000
    549       3.8840      1.00000
    550       3.9528      1.00000
    551       4.7884      1.00000
    552       5.2659      1.00000
    553       5.5841      0.00000
    554       5.6347      0.00000
    555       5.6600      0.00000
    556       5.7131      0.00000
    557       5.7480      0.00000
    558       5.8037      0.00000
 spin component 2
 k-point     1 :       0.1470   -0.3550    0.4170
  band No.  band energies     occupation
    454       3.1491      1.00000
    455       3.1513      1.00000
    456       3.2138      1.00000
    457       3.2572      1.00000
    458       3.2971      1.00000
    459       3.3356      1.00000
    460       5.8568      0.00000
    461       5.8955      0.00000
    462       5.9119      0.00000
    463       5.9298      0.00000
    464       5.9399      0.00000
    465       5.9964      0.00000
```

This single point took 6 min of wall time on 16 CPU cores. Its potentials at the atoms were these, and are compared with those of the old charge's relaxed cell. Its atoms are O 1 to 72, Mn 73 to 97, Ni 98 to 108 and Hg 109 to 120.

```
       1 -73.9598       2 -74.0812       3 -74.0978       4 -73.8402       5 -73.9889
       6 -74.0872       7 -74.3567       8 -74.2014       9 -74.2150      10 -74.3532
      11 -74.3890      12 -74.1844      13 -74.0610      14 -73.9331      15 -73.8833
      16 -74.0887      17 -74.0767      18 -73.8675      19 -74.2123      20 -74.3551
      21 -74.3511      22 -74.1786      23 -74.1756      24 -74.3509      25 -73.8487
      26 -74.0751      27 -74.1000      28 -73.9794      29 -73.9216      30 -74.0855
      31 -74.3639      32 -74.1731      33 -74.1852      34 -74.3729      35 -74.3783
      36 -74.1813      37 -74.0626      38 -73.8386      39 -73.8138      40 -74.0842
      41 -74.0728      42 -73.8798      43 -74.1295      44 -74.3469      45 -74.3332
      46 -74.1490      47 -74.1398      48 -74.3584      49 -73.9209      50 -74.0707
      51 -74.0939      52 -73.8878      53 -73.9034      54 -74.0903      55 -74.3766
      56 -74.2061      57 -74.2206      58 -74.3517      59 -74.3814      60 -74.1379
      61 -74.0570      62 -73.8845      63 -73.8677      64 -74.0849      65 -74.0783
      66 -73.9680      67 -74.1167      68 -74.3384      69 -74.3484      70 -74.1491
      71 -74.0897      72 -74.3469      73 -76.6500      74 -76.8654      75 -76.7357
      76 -76.5162      77 -76.8593      78 -76.5999      79 -76.5519      80 -76.7263
      81 -76.6270      82 -76.8643      83 -76.7417      84 -76.5311      85 -76.8591
      86 -76.5248      87 -76.4823      88 -76.7109      89 -74.5349      90 -76.6098
      91 -76.8754      92 -76.7351      93 -76.5420      94 -76.8582      95 -76.4476
      96 -76.5512      97 -76.7178      98 -92.0010      99 -92.2048     100 -92.2041
     101 -92.0315     102 -92.2015     103 -92.2041     104 -92.0389     105 -91.9887
     106 -92.2019     107 -92.2034     108 -92.0184     109 -43.1407     110 -43.0677
     111 -43.0479     112 -43.1243     113 -43.1615     114 -43.0929     115 -43.0491
     116 -43.1306     117 -43.1387     118 -43.0819     119 -43.0347     120 -43.1175
```

Here p = −0.510, and C = −0.085 V with a scatter of 0.078 V, so the correction is 0.062 − 0.1552 × (0.490)² + 0.1552 × (−0.510)² − (−0.510)(−0.085) − (−1)(0.014) = +0.036 eV. Charge 0 then relaxes by (−1642.4022 + (0.036)) − (−1642.6964 + (0.000)) = 0.33 eV.

The level is the difference of the two formation energies, −1.61 − (−2.47) = 0.85 eV above the valence band. Between the two relaxed structures the atoms move by ΔQ = √(Σ m Δr²) = 2.33 amu^½ Å, and the furthest by 0.13 Å. ΔQ counts only the supercell's atoms, so the frequency takes the relaxation energies E′ before any correction, 0.367 eV at charge +1 and 0.294 eV at 0. Taking that one coordinate as harmonic, ħω = ħ√(2E′)/ΔQ is then 23.8 and 21.3 meV. The Huang–Rhys factors, the corrected energies over those, are 16.3 and 15.5. An emission band's width is √(8 ln 2) S_g ħω_g √(coth(ħω_e/2kT)/S_e), where g is the state that it ends in and e the one that it starts from.

| The carrier comes from or goes to the | Zero-phonon line (eV) | Absorption (eV) | Emission (eV) | Width at 300 K (eV) |
|---|---|---|---|---|
| conduction band | 1.64 − 0.85 = 0.78 | 0.78 + 0.39 = 1.17 ± 0.08 | 0.78 − 0.33 = 0.45 ± 0.06 | 0.29 |
| valence band | 0.85 | 0.85 + 0.33 = 1.18 ± 0.06 | 0.85 − 0.39 = 0.46 ± 0.08 | 0.37 |

### The Mn-on-Hg antisite (0/−1)

Among the native defects, the two relaxed states gave these values.

| State | E_defect − E_perfect (eV) | Far atoms' constant (V) | E_corr (eV) | E_f against the pure elements, at E_F = 0 (eV) |
|---|---|---|---|---|
| Mn-on-Hg antisite at 0 | 31.618 | 0.000 | 0.000 | −4.52 |
| Mn-on-Hg antisite at −1 | 37.091 | −0.056 | 0.020 | −2.93 |

At charge 0, with the atoms of charge −1, VASP ended with these iterations and levels, in eV.

```
       N       E                     dE             d eps       ncg     rms          rms(c)
...
DAV:  16    -0.160561045328E+04    0.45844E-02   -0.32625E-02  3280   0.610E-01    0.127E+00
DAV:  17    -0.160561322353E+04   -0.27702E-02   -0.11876E-01  3368   0.647E-01    0.579E-01
DAV:  18    -0.160561295933E+04    0.26420E-03   -0.23218E-02  2432   0.309E-01    0.494E-01
DAV:  19    -0.160561025557E+04    0.27038E-02   -0.17119E-02  2936   0.234E-01    0.197E-01
DAV:  20    -0.160561099028E+04   -0.73472E-03   -0.76770E-03  2888   0.146E-01    0.154E-01
DAV:  21    -0.160561108847E+04   -0.98183E-04   -0.38325E-04  1344   0.611E-02
   1 F= -.16056111E+04 E0= -.16056111E+04  d E =-.323079E-11  mag=   101.0043

  free  energy   TOTEN  =     -1605.61108847 eV
  energy  without entropy=    -1605.61108847  energy(sigma->0) =    -1605.61108847

 spin component 1
 k-point     1 :       0.1470   -0.3550    0.4170
  band No.  band energies     occupation
    550       3.8151      1.00000
    551       3.8517      1.00000
    552       3.8745      1.00000
    553       3.9721      1.00000
    554       4.0224      1.00000
    555       4.0463      1.00000
    556       4.4984      0.00000
    557       5.3250      0.00000
    558       5.6046      0.00000
    559       5.6773      0.00000
    560       5.7130      0.00000
    561       5.7404      0.00000
 spin component 2
 k-point     1 :       0.1470   -0.3550    0.4170
  band No.  band energies     occupation
    449       3.1706      1.00000
    450       3.1818      1.00000
    451       3.2258      1.00000
    452       3.2301      1.00000
    453       3.2661      1.00000
    454       3.3303      1.00000
    455       5.8942      0.00000
    456       5.9233      0.00000
    457       5.9585      0.00000
    458       5.9841      0.00000
    459       5.9995      0.00000
    460       6.1144      0.00000
```

This single point took 11 min of wall time on 16 CPU cores. Its potentials at the atoms were these, and are compared with those of the old charge's relaxed cell. Its atoms are O 1 to 72, Mn 73 to 97, Ni 98 to 109 and Hg 110 to 120.

```
       1 -74.0127       2 -73.7914       3 -73.8025       4 -74.1541       5 -74.2341
       6 -73.8388       7 -74.1364       8 -74.4311       9 -74.6465      10 -74.1451
      11 -73.9525      12 -74.4444      13 -73.7866      14 -74.0551      15 -74.0425
      16 -73.8091      17 -73.8089      18 -74.3674      19 -74.2578      20 -74.0781
      21 -74.0913      22 -74.2531      23 -74.2521      24 -74.1177      25 -74.0581
      26 -73.8366      27 -73.8600      28 -74.5352      29 -74.1786      30 -73.8643
      31 -73.9626      32 -74.5666      33 -74.4936      34 -73.9972      35 -74.1649
      36 -74.6455      37 -73.7933      38 -74.0115      39 -73.9759      40 -73.8069
      41 -73.7983      42 -74.2094      43 -74.2438      44 -74.0769      45 -74.0933
      46 -74.2462      47 -74.2442      48 -74.1191      49 -74.0125      50 -73.8448
      51 -73.8632      52 -74.1893      53 -74.4126      54 -73.8308      55 -74.1505
      56 -74.4893      57 -74.4807      58 -74.1751      59 -74.1310      60 -74.5114
      61 -73.7875      62 -74.0661      63 -74.0202      64 -73.8110      65 -73.7978
      66 -74.1699      67 -74.2642      68 -74.0802      69 -74.0900      70 -74.2388
      71 -74.2439      72 -74.1111      73 -76.9681      74 -76.6506      75 -76.5296
      76 -76.9097      77 -76.6144      78 -76.8011      79 -76.6839      80 -76.4857
      81 -77.1177      82 -76.6620      83 -76.5549      84 -76.8934      85 -76.6154
      86 -76.7970      87 -76.6663      88 -76.4884      89 -74.6159      90 -76.9546
      91 -76.6643      92 -76.5510      93 -76.8998      94 -76.6135      95 -76.8142
      96 -76.6783      97 -76.4798      98 -92.2778      99 -91.9880     100 -91.9348
     101 -92.2761     102 -92.3338     103 -91.9733     104 -91.9299     105 -92.2276
     106 -92.3264     107 -91.9651     108 -91.9340     109 -92.2438     110 -43.0497
     111 -43.2436     112 -43.0601     113 -43.0064     114 -43.2011     115 -43.0620
     116 -43.0053     117 -42.9953     118 -43.2197     119 -43.0550     120 -43.0121
```

Here p = 0.510, and C = 0.041 V with a scatter of 0.046 V, so the correction is 0.020 − 0.1552 × (−0.490)² + 0.1552 × (0.510)² − (0.510)(0.041) − (+1)(−0.056) = +0.058 eV. Charge 0 then relaxes by (−1605.6111 + (0.058)) − (−1606.3133 + (0.000)) = 0.76 eV.

At charge −1, with the atoms of charge 0, VASP ended with these iterations and levels, in eV.

```
       N       E                     dE             d eps       ncg     rms          rms(c)
...
DAV:  17    -0.160072694435E+04   -0.88433E-02   -0.34490E-01  3384   0.111E+00    0.104E+00
DAV:  18    -0.160071889853E+04    0.80458E-02   -0.63543E-02  2736   0.560E-01    0.785E-01
DAV:  19    -0.160071334554E+04    0.55530E-02   -0.53585E-02  3120   0.346E-01    0.288E-01
DAV:  20    -0.160071367255E+04   -0.32701E-03   -0.93117E-03  2712   0.159E-01    0.168E-01
DAV:  21    -0.160071406968E+04   -0.39713E-03   -0.22918E-03  2344   0.970E-02    0.138E-01
DAV:  22    -0.160071415438E+04   -0.84709E-04   -0.42166E-04  1328   0.600E-02
   1 F= -.16007142E+04 E0= -.16007136E+04  d E =-.109242E-02  mag=   102.0024

  free  energy   TOTEN  =     -1600.71415438 eV
  energy  without entropy=    -1600.71306197  energy(sigma->0) =    -1600.71360818

 spin component 1
 k-point     1 :       0.1470   -0.3550    0.4170
  band No.  band energies     occupation
    551       3.8505      1.00000
    552       3.8727      1.00000
    553       3.8848      1.00000
    554       3.9461      1.00000
    555       3.9529      1.00000
    556       5.5921      0.98465
    557       5.6532      0.01534
    558       5.6871      0.00000
    559       5.7222      0.00000
    560       5.7602      0.00000
    561       5.7809      0.00000
    562       5.8216      0.00000
 spin component 2
 k-point     1 :       0.1470   -0.3550    0.4170
  band No.  band energies     occupation
    449       3.1272      1.00000
    450       3.1381      1.00000
    451       3.1624      1.00000
    452       3.1733      1.00000
    453       3.1935      1.00000
    454       3.2376      1.00000
    455       5.9203      0.00000
    456       5.9354      0.00000
    457       5.9392      0.00000
    458       5.9858      0.00000
    459       5.9872      0.00000
    460       6.2691      0.00000
```

This single point took 16 min of wall time on 16 CPU cores. Its potentials at the atoms were these, and are compared with those of the old charge's relaxed cell. Its atoms are O 1 to 72, Mn 73 to 97, Ni 98 to 109 and Hg 110 to 120.

```
       1 -73.9294       2 -73.9203       3 -73.9234       4 -73.9704       5 -74.0064
       6 -73.9705       7 -74.2332       8 -74.2650       9 -74.3096      10 -74.2407
      11 -74.0578      12 -74.2430      13 -73.9117      14 -73.9398      15 -73.9407
      16 -73.9360      17 -73.9414      18 -73.9671      19 -74.2144      20 -74.1683
      21 -74.2175      22 -74.2182      23 -74.1856      24 -74.2211      25 -73.9360
      26 -73.9482      27 -73.9798      28 -73.9770      29 -73.9766      30 -73.9817
      31 -74.0144      32 -74.2814      33 -74.3011      34 -74.0660      35 -74.2596
      36 -74.2616      37 -73.9162      38 -73.9324      39 -73.9334      40 -73.9203
      41 -73.9381      42 -74.0060      43 -74.2112      44 -74.1786      45 -74.2135
      46 -74.2177      47 -74.1937      48 -74.2206      49 -73.9413      50 -73.9380
      51 -73.9749      52 -74.0023      53 -73.9647      54 -73.9450      55 -74.2396
      56 -74.2808      57 -74.2858      58 -74.2548      59 -74.2473      60 -74.2664
      61 -73.9025      62 -73.9344      63 -73.9410      64 -73.9261      65 -73.9407
      66 -73.9706      67 -74.2157      68 -74.1821      69 -74.2170      70 -74.2186
      71 -74.1899      72 -74.2141      73 -76.7244      74 -76.7094      75 -76.5751
      76 -76.6358      77 -76.6680      78 -76.6731      79 -76.5648      80 -76.5491
      81 -76.7400      82 -76.6902      83 -76.6275      84 -76.6521      85 -76.6788
      86 -76.6859      87 -76.5540      88 -76.5351      89 -74.5590      90 -76.7407
      91 -76.7210      92 -76.5859      93 -76.6223      94 -76.6803      95 -76.6743
      96 -76.5688      97 -76.5442      98 -92.1249      99 -92.1397     100 -92.0928
     101 -92.1275     102 -92.1274     103 -92.1094     104 -92.0990     105 -92.1258
     106 -92.1238     107 -92.1162     108 -92.0962     109 -92.1240     110 -43.0837
     111 -43.1073     112 -43.0919     113 -43.0966     114 -43.0922     115 -43.0979
     116 -43.0920     117 -43.0622     118 -43.1054     119 -43.0965     120 -43.1037
```

Here p = 0.000, and C = −0.173 V with a scatter of 0.209 V, so the correction is 0.000 − 0.1552 × (0.000)² + 0.1552 × (−1.000)² − (−1.000)(−0.173) − (−1)(0.000) = −0.018 eV. Charge −1 then relaxes by (−1600.7136 + (−0.018)) − (−1600.8403 + (0.020)) = 0.09 eV. At these atoms the electron is spread widely enough to count as a band's, so the defect's own relaxation energy may be larger than this.

The level is the difference of the two formation energies, −2.93 − (−4.52) = 1.59 eV above the valence band. A carrier spread out at the other charge's atoms, so the marked energies may be only bounds, with no band shape.

| The carrier comes from or goes to the | Zero-phonon line (eV) | Absorption (eV) | Emission (eV) | Width at 300 K (eV) |
|---|---|---|---|---|
| conduction band | 1.64 − 1.59 = 0.05 | 0.05 + 0.76 = 0.81 ± 0.07 | 0.05 − 0.09 = −0.04 ± 0.21 or less (so no light) |  |
| valence band | 1.59 | 1.59 + 0.09 = 1.67 ± 0.21 or more | 1.59 − 0.76 = 0.83 ± 0.07 |  |

### The Ni-on-Hg antisite (0/−1)

Among the native defects, the two relaxed states gave these values.

| State | E_defect − E_perfect (eV) | Far atoms' constant (V) | E_corr (eV) | E_f against the pure elements, at E_F = 0 (eV) |
|---|---|---|---|---|
| Ni-on-Hg antisite at 0 | 36.979 | 0.000 | 0.000 | −2.31 |
| Ni-on-Hg antisite at −1 | 42.432 | −0.048 | 0.028 | −0.74 |

At charge 0, with the atoms of charge −1, VASP ended with these iterations and levels, in eV.

```
       N       E                     dE             d eps       ncg     rms          rms(c)
...
DAV:  17    -0.160033694217E+04   -0.16547E-01   -0.24543E-01  3248   0.939E-01    0.102E+00
DAV:  18    -0.160032307744E+04    0.13865E-01   -0.41398E-02  3472   0.499E-01    0.568E-01
DAV:  19    -0.160032162840E+04    0.14490E-02   -0.50387E-02  2984   0.342E-01    0.237E-01
DAV:  20    -0.160032239732E+04   -0.76891E-03   -0.40365E-03  2496   0.152E-01    0.157E-01
DAV:  21    -0.160032279025E+04   -0.39293E-03   -0.83986E-04  1632   0.691E-02    0.112E-01
DAV:  22    -0.160032302486E+04   -0.23461E-03   -0.31606E-04  1320   0.588E-02
   1 F= -.16003230E+04 E0= -.16003230E+04  d E =-.130004E-28  mag=    98.0050

  free  energy   TOTEN  =     -1600.32302486 eV
  energy  without entropy=    -1600.32302486  energy(sigma->0) =    -1600.32302486

 spin component 1
 k-point     1 :       0.1470   -0.3550    0.4170
  band No.  band energies     occupation
    547       3.7726      1.00000
    548       3.8184      1.00000
    549       3.8274      1.00000
    550       3.9626      1.00000
    551       4.0314      1.00000
    552       4.0385      1.00000
    553       4.5540      0.00000
    554       5.3193      0.00000
    555       5.5792      0.00000
    556       5.6073      0.00000
    557       5.6667      0.00000
    558       5.7117      0.00000
 spin component 2
 k-point     1 :       0.1470   -0.3550    0.4170
  band No.  band energies     occupation
    449       3.1898      1.00000
    450       3.1978      1.00000
    451       3.2298      1.00000
    452       3.2338      1.00000
    453       3.2776      1.00000
    454       3.3392      1.00000
    455       5.8210      0.00000
    456       5.8389      0.00000
    457       5.9723      0.00000
    458       5.9780      0.00000
    459       6.0263      0.00000
    460       6.1567      0.00000
```

This single point took 9 min of wall time on 16 CPU cores. Its potentials at the atoms were these, and are compared with those of the old charge's relaxed cell. Its atoms are O 1 to 72, Mn 73 to 96, Ni 97 to 109 and Hg 110 to 120.

```
       1 -73.8001       2 -74.2373       3 -74.6219       4 -73.8097       5 -73.8507
       6 -74.2211       7 -74.4479       8 -74.1329       9 -74.1099      10 -74.5453
      11 -74.4713      12 -74.0563      13 -74.0657      14 -73.8261      15 -73.7962
      16 -74.0350      17 -74.0859      18 -73.7951      19 -74.0808      20 -74.2601
      21 -74.2802      22 -74.1004      23 -74.1200      24 -74.2647      25 -73.8172
      26 -74.3806      27 -74.2159      28 -73.7861      29 -73.8596      30 -74.5011
      31 -74.6130      32 -74.1094      33 -74.1522      34 -74.5117      35 -74.6341
      36 -74.0816      37 -74.0290      38 -73.8237      39 -73.8018      40 -74.0671
      41 -74.0512      42 -73.8520      43 -74.0820      44 -74.2412      45 -74.3033
      46 -74.1058      47 -74.1196      48 -74.2721      49 -73.8107      50 -74.2916
      51 -74.2631      52 -73.8038      53 -73.8159      54 -74.2787      55 -74.4884
      56 -74.1206      57 -74.1302      58 -74.4628      59 -74.4661      60 -74.1362
      61 -74.0953      62 -73.8151      63 -73.8025      64 -74.0788      65 -74.0440
      66 -73.8276      67 -74.0824      68 -74.2414      69 -74.2991      70 -74.0962
      71 -74.1195      72 -74.2730      73 -76.6569      74 -77.0390      75 -76.9670
      76 -76.5172      77 -76.8452      78 -76.6207      79 -76.4891      80 -76.6869
      81 -76.6174      82 -77.1864      83 -76.9700      84 -76.5276      85 -76.8272
      86 -76.6161      87 -76.4914      88 -76.7025      89 -76.6405      90 -77.0485
      91 -76.9644      92 -76.4998      93 -76.8293      94 -76.6204      95 -76.4905
      96 -76.7027      97 -91.9499      98 -92.3783      99 -92.3161     100 -91.9396
     101 -91.9568     102 -92.3608     103 -92.2541     104 -91.9364     105 -93.2648
     106 -91.9533     107 -92.4076     108 -92.2581     109 -91.9320     110 -43.2304
     111 -43.0254     112 -43.0073     113 -43.0602     114 -43.1188     115 -42.9996
     116 -43.0580     117 -43.1640     118 -43.0280     119 -42.9987     120 -43.0539
```

Here p = 0.510, and C = 0.040 V with a scatter of 0.045 V, so the correction is 0.028 − 0.1552 × (−0.490)² + 0.1552 × (0.510)² − (0.510)(0.040) − (+1)(−0.048) = +0.059 eV. Charge 0 then relaxes by (−1600.3230 + (0.059)) − (−1600.9515 + (0.000)) = 0.69 eV.

At charge −1, with the atoms of charge 0, VASP ended with these iterations and levels, in eV.

```
       N       E                     dE             d eps       ncg     rms          rms(c)
...
DAV:  22    -0.159535533205E+04   -0.83457E-02   -0.24074E-02  2888   0.724E-01    0.817E-01
DAV:  23    -0.159536286090E+04   -0.75289E-02   -0.16277E-02  3504   0.610E-01    0.487E-01
DAV:  24    -0.159537103462E+04   -0.81737E-02   -0.11578E-02  3696   0.579E-01    0.384E-01
DAV:  25    -0.159537145607E+04   -0.42145E-03   -0.65166E-03  3080   0.346E-01    0.232E-01
DAV:  26    -0.159537149834E+04   -0.42270E-04   -0.26195E-03  2736   0.108E-01    0.168E-01
DAV:  27    -0.159537157436E+04   -0.76018E-04   -0.10234E-03  1928   0.810E-02
   1 F= -.15953716E+04 E0= -.15953712E+04  d E =-.821490E-03  mag=    98.9996

  free  energy   TOTEN  =     -1595.37157436 eV
  energy  without entropy=    -1595.37075287  energy(sigma->0) =    -1595.37116361

 spin component 1
 k-point     1 :       0.1470   -0.3550    0.4170
  band No.  band energies     occupation
    548       3.8157      1.00000
    549       3.8312      1.00000
    550       3.8406      1.00000
    551       3.9056      1.00000
    552       3.9093      1.00000
    553       5.5733      0.98900
    554       5.6381      0.01092
    555       5.6589      0.00009
    556       5.7031      0.00000
    557       5.7470      0.00000
    558       5.7746      0.00000
    559       5.8052      0.00000
 spin component 2
 k-point     1 :       0.1470   -0.3550    0.4170
  band No.  band energies     occupation
    449       3.1207      1.00000
    450       3.1383      1.00000
    451       3.1620      1.00000
    452       3.1674      1.00000
    453       3.1937      1.00000
    454       3.2380      1.00000
    455       5.8941      0.00000
    456       5.9158      0.00000
    457       5.9216      0.00000
    458       5.9435      0.00000
    459       5.9561      0.00000
    460       6.2499      0.00000
```

This single point took 5 min of wall time on 16 CPU cores. Its potentials at the atoms were these, and are compared with those of the old charge's relaxed cell. Its atoms are O 1 to 72, Mn 73 to 96, Ni 97 to 109 and Hg 110 to 120.

```
       1 -73.9622       2 -74.0319       3 -74.0068       4 -73.9722       5 -73.9943
       6 -73.9884       7 -74.2102       8 -74.2016       9 -74.2514      10 -74.1949
      11 -74.2398      12 -74.1902      13 -73.9377      14 -73.9746      15 -73.9622
      16 -73.9613      17 -73.9570      18 -73.9327      19 -74.2502      20 -74.1766
      21 -74.2336      22 -74.2479      23 -74.2226      24 -74.2393      25 -73.9634
      26 -73.9642      27 -73.9981      28 -73.9464      29 -73.9751      30 -74.0077
      31 -74.1922      32 -74.2286      33 -74.2896      34 -74.2635      35 -74.2557
      36 -74.2099      37 -73.9417      38 -73.9633      39 -73.9594      40 -73.9430
      41 -73.9541      42 -73.9975      43 -74.2423      44 -74.1771      45 -74.2269
      46 -74.2469      47 -74.2229      48 -74.2374      49 -73.9624      50 -73.9769
      51 -74.0256      52 -73.9878      53 -73.9402      54 -74.0619      55 -74.2460
      56 -74.2629      57 -74.2258      58 -74.2691      59 -74.2261      60 -74.2535
      61 -73.9329      62 -73.9625      63 -73.9681      64 -73.9417      65 -73.9629
      66 -73.9713      67 -74.2429      68 -74.1946      69 -74.2235      70 -74.2451
      71 -74.2257      72 -74.2330      73 -76.7323      74 -76.7567      75 -76.6009
      76 -76.6070      77 -76.6728      78 -76.7158      79 -76.6005      80 -76.5732
      81 -76.7243      82 -76.6617      83 -76.6781      84 -76.6285      85 -76.6728
      86 -76.7216      87 -76.5826      88 -76.5564      89 -76.7419      90 -76.7686
      91 -76.6586      92 -76.6069      93 -76.6990      94 -76.7119      95 -76.5898
      96 -76.5533      97 -92.1246      98 -92.1517      99 -92.1139     100 -92.1284
     101 -92.1252     102 -92.1410     103 -92.1239     104 -92.1326     105 -93.1744
     106 -92.1241     107 -92.1709     108 -92.1239     109 -92.1297     110 -43.0522
     111 -43.0626     112 -43.1276     113 -43.1164     114 -43.0414     115 -43.1223
     116 -43.1048     117 -43.0348     118 -43.0673     119 -43.1261     120 -43.1218
```

Here p = 0.000, and C = −0.172 V with a scatter of 0.210 V, so the correction is 0.000 − 0.1552 × (0.000)² + 0.1552 × (−1.000)² − (−1.000)(−0.172) − (−1)(0.000) = −0.017 eV. Charge −1 then relaxes by (−1595.3712 + (−0.017)) − (−1595.4987 + (0.028)) = 0.08 eV. At these atoms the electron is spread widely enough to count as a band's, so the defect's own relaxation energy may be larger than this.

The level is the difference of the two formation energies, −0.74 − (−2.31) = 1.57 eV above the valence band. At charge −1 the electron is on a host Mn 3.5 Å away. A carrier spread out at the other charge's atoms, so the marked energies may be only bounds, with no band shape.

| The carrier comes from or goes to the | Zero-phonon line (eV) | Absorption (eV) | Emission (eV) | Width at 300 K (eV) |
|---|---|---|---|---|
| conduction band | 1.64 − 1.57 = 0.06 | 0.06 + 0.69 = 0.75 ± 0.08 | 0.06 − 0.08 = −0.02 ± 0.22 or less (so no light) |  |
| valence band | 1.57 | 1.57 + 0.08 = 1.66 ± 0.22 or more | 1.57 − 0.69 = 0.89 ± 0.08 |  |

### The Ni-on-Mn antisite (−1/−2)

Among the native defects, the two relaxed states gave these values.

| State | E_defect − E_perfect (eV) | Far atoms' constant (V) | E_corr (eV) | E_f against the pure elements, at E_F = 0 (eV) |
|---|---|---|---|---|
| Ni-on-Mn antisite at −1 | 11.325 | −0.013 | 0.063 | 4.33 |
| Ni-on-Mn antisite at −2 | 16.053 | −0.030 | 0.244 | 5.33 |

At charge −1, with the atoms of charge −2, VASP ended with these iterations and levels, in eV.

```
       N       E                     dE             d eps       ncg     rms          rms(c)
...
DAV:  17    -0.162629277057E+04   -0.15727E-01   -0.23510E-01  3360   0.105E+00    0.973E-01
DAV:  18    -0.162628289765E+04    0.98729E-02   -0.30880E-02  3232   0.486E-01    0.639E-01
DAV:  19    -0.162628100432E+04    0.18933E-02   -0.61927E-02  3088   0.414E-01    0.322E-01
DAV:  20    -0.162628105251E+04   -0.48188E-04   -0.88637E-03  2968   0.231E-01    0.163E-01
DAV:  21    -0.162628140516E+04   -0.35265E-03   -0.21897E-03  2520   0.870E-02    0.108E-01
DAV:  22    -0.162628149852E+04   -0.93361E-04   -0.24292E-04  1280   0.507E-02
   1 F= -.16262815E+04 E0= -.16262815E+04  d E =-.474425E-05  mag=    94.0034

  free  energy   TOTEN  =     -1626.28149852 eV
  energy  without entropy=    -1626.28149378  energy(sigma->0) =    -1626.28149615

 spin component 1
 k-point     1 :       0.1470   -0.3550    0.4170
  band No.  band energies     occupation
    545       3.7956      1.00000
    546       3.8505      1.00000
    547       3.8614      1.00000
    548       3.9148      1.00000
    549       3.9372      1.00000
    550       4.0867      0.99996
    551       4.1982      0.00004
    552       5.5657      0.00000
    553       5.6107      0.00000
    554       5.6733      0.00000
    555       5.7168      0.00000
    556       5.7551      0.00000
 spin component 2
 k-point     1 :       0.1470   -0.3550    0.4170
  band No.  band energies     occupation
    451       3.1385      1.00000
    452       3.1602      1.00000
    453       3.2267      1.00000
    454       3.2320      1.00000
    455       3.3022      1.00000
    456       3.3056      1.00000
    457       5.8392      0.00000
    458       5.8577      0.00000
    459       5.9043      0.00000
    460       5.9639      0.00000
    461       5.9989      0.00000
    462       6.0439      0.00000
```

This single point took 10 min of wall time on 16 CPU cores. Its potentials at the atoms were these, and are compared with those of the old charge's relaxed cell. Its atoms are O 1 to 72, Mn 73 to 95, Ni 96 to 108 and Hg 109 to 120.

```
       1 -74.1758       2 -73.8701       3 -73.9074       4 -74.0414       5 -74.1743
       6 -73.9166       7 -74.1107       8 -74.2959       9 -73.9811      10 -74.1193
      11 -74.1218      12 -74.2097      13 -73.9789      14 -74.1552      15 -74.1020
      16 -74.0031      17 -74.0031      18 -74.2578      19 -74.3718      20 -74.2835
      21 -74.2987      22 -74.4365      23 -74.4128      24 -74.2919      25 -74.1745
      26 -73.8991      27 -73.9186      28 -73.6881      29 -74.0242      30 -73.9102
      31 -74.1405      32 -73.8724      33 -74.3774      34 -74.0948      35 -74.1770
      36 -74.3151      37 -73.9816      38 -74.1437      39 -74.1424      40 -73.9986
      41 -74.0000      42 -73.9685      43 -74.3959      44 -74.2778      45 -74.2985
      46 -74.4014      47 -74.4069      48 -74.2881      49 -74.1167      50 -73.8924
      51 -73.9154      52 -74.1156      53 -73.7406      54 -73.8890      55 -74.1623
      56 -74.3581      57 -74.2604      58 -74.1607      59 -74.1311      60 -74.3640
      61 -73.9761      62 -74.1349      63 -74.1932      64 -74.0013      65 -74.0026
      66 -74.0717      67 -74.4044      68 -74.2827      69 -74.3028      70 -74.4211
      71 -74.4368      72 -74.2875      73 -76.8055      74 -76.6938      75 -76.5648
      76 -76.6440      77 -76.8026      78 -76.8880      79 -76.7934      80 -76.6752
      81 -76.7040      82 -76.5585      83 -76.5615      84 -76.8016      85 -76.9220
      86 -76.8009      87 -76.6727      88 -76.8470      89 -76.6910      90 -76.5684
      91 -76.6419      92 -76.8016      93 -76.9471      94 -76.8006      95 -76.6736
      96 -92.1602      97 -92.0807      98 -92.0748      99 -92.0898     100 -92.3086
     101 -92.2065     102 -92.0898     103 -92.0698     104 -92.1547     105 -92.3162
     106 -92.0787     107 -92.0718     108 -92.3120     109 -43.0212     110 -43.1042
     111 -43.2435     112 -43.1810     113 -43.0068     114 -43.1656     115 -43.2377
     116 -43.1886     117 -43.0545     118 -43.0798     119 -43.2407     120 -43.2039
```

Here p = 1.021, and C = 0.052 V with a scatter of 0.048 V, so the correction is 0.244 − 0.1552 × (−0.979)² + 0.1552 × (0.021)² − (0.021)(0.052) − (+1)(−0.030) = +0.124 eV. Charge −1 then relaxes by (−1626.2815 + (0.124)) − (−1626.6061 + (0.063)) = 0.39 eV.

At charge −2, with the atoms of charge −1, VASP ended with these iterations and levels, in eV.

```
       N       E                     dE             d eps       ncg     rms          rms(c)
...
DAV:  17    -0.162147593579E+04    0.71949E-03   -0.22035E-01  3224   0.893E-01    0.976E-01
DAV:  18    -0.162148229357E+04   -0.63578E-02   -0.53927E-02  3008   0.537E-01    0.768E-01
DAV:  19    -0.162147658117E+04    0.57124E-02   -0.16164E-02  3504   0.314E-01    0.373E-01
DAV:  20    -0.162147722451E+04   -0.64334E-03   -0.25509E-02  3016   0.278E-01    0.275E-01
DAV:  21    -0.162147724627E+04   -0.21763E-04   -0.27330E-03  2488   0.143E-01    0.234E-01
DAV:  22    -0.162147719849E+04    0.47779E-04   -0.16701E-03  2120   0.821E-02
   1 F= -.16214772E+04 E0= -.16214772E+04  d E =-.372596E-04  mag=    95.0029

  free  energy   TOTEN  =     -1621.47719849 eV
  energy  without entropy=    -1621.47716123  energy(sigma->0) =    -1621.47717986

 spin component 1
 k-point     1 :       0.1470   -0.3550    0.4170
  band No.  band energies     occupation
    546       4.1161      1.00000
    547       4.2495      1.00000
    548       4.2625      1.00000
    549       4.3441      1.00000
    550       4.8580      1.00000
    551       5.2674      0.99964
    552       5.3630      0.00036
    553       5.3863      0.00000
    554       5.5471      0.00000
    555       5.5534      0.00000
    556       5.6480      0.00000
    557       5.6521      0.00000
 spin component 2
 k-point     1 :       0.1470   -0.3550    0.4170
  band No.  band energies     occupation
    451       3.5173      1.00000
    452       3.5461      1.00000
    453       3.5942      1.00000
    454       4.1227      1.00000
    455       4.1673      1.00000
    456       4.2430      1.00000
    457       5.6188      0.00000
    458       5.6349      0.00000
    459       5.6651      0.00000
    460       6.1031      0.00000
    461       6.1325      0.00000
    462       6.1652      0.00000
```

This single point took 12 min of wall time on 16 CPU cores. Its potentials at the atoms were these, and are compared with those of the old charge's relaxed cell. Its atoms are O 1 to 72, Mn 73 to 95, Ni 96 to 108 and Hg 109 to 120.

```
       1 -74.0513       2 -74.0709       3 -74.1093       4 -73.6256       5 -73.5492
       6 -74.1324       7 -74.2689       8 -73.8268       9 -73.3003      10 -74.2755
      11 -74.2172      12 -73.8223      13 -74.3551      14 -74.0695      15 -74.0165
      16 -74.3809      17 -74.3721      18 -72.9409      19 -74.4072      20 -74.6202
      21 -74.6478      22 -74.4430      23 -74.4156      24 -74.6548      25 -74.0362
      26 -74.1065      27 -74.1374      28 -72.9246      29 -73.6360      30 -74.1268
      31 -74.2023      32 -73.2799      33 -73.9521      34 -74.2084      35 -74.2756
      36 -73.2771      37 -74.3488      38 -74.0296      39 -74.0629      40 -74.3676
      41 -74.3691      42 -73.5451      43 -74.4335      44 -74.6287      45 -74.6439
      46 -74.4163      47 -74.4444      48 -74.6497      49 -74.0466      50 -74.1080
      51 -74.1246      52 -73.5278      53 -72.9296      54 -74.0937      55 -74.2736
      56 -73.9064      57 -73.8373      58 -74.2811      59 -74.2695      60 -73.9303
      61 -74.3483      62 -74.0799      63 -74.0263      64 -74.3701      65 -74.3660
      66 -73.6383      67 -74.4356      68 -74.6268      69 -74.6481      70 -74.4440
      71 -74.4460      72 -74.6517      73 -76.3925      74 -76.8427      75 -76.7050
      76 -76.0413      77 -77.1505      78 -76.7548      79 -76.7487      80 -77.0341
      81 -76.8558      82 -76.7034      83 -76.0943      84 -77.1505      85 -76.8710
      86 -76.7257      87 -77.0175      88 -76.3964      89 -76.8489      90 -76.7000
      91 -76.0437      92 -77.1591      93 -76.8415      94 -76.7402      95 -77.0225
      96 -91.7572      97 -92.3861      98 -92.4186      99 -91.8398     100 -90.5938
     101 -91.7945     102 -92.3865     103 -92.4160     104 -91.8335     105 -91.7513
     106 -92.3740     107 -92.4108     108 -91.8574     109 -42.9909     110 -42.7767
     111 -43.4338     112 -43.4846     113 -42.8165     114 -42.7800     115 -43.4387
     116 -43.4939     117 -43.0430     118 -42.7980     119 -43.4346     120 -43.5093
```

Here p = 0.510, and C = −0.059 V with a scatter of 0.053 V, so the correction is 0.063 − 0.1552 × (−0.490)² + 0.1552 × (−1.490)² − (−1.490)(−0.059) − (−1)(−0.013) = +0.269 eV. Charge −2 then relaxes by (−1621.4772 + (0.269)) − (−1621.8780 + (0.244)) = 0.43 eV.

The level is the difference of the two formation energies, 5.33 − (4.33) = 1.00 eV above the valence band. Between the two relaxed structures the atoms move by ΔQ = √(Σ m Δr²) = 2.23 amu^½ Å, and the furthest by 0.18 Å. ΔQ counts only the supercell's atoms, so the frequency takes the relaxation energies E′ before any correction, 0.325 eV at charge −1 and 0.401 eV at −2. Taking that one coordinate as harmonic, ħω = ħ√(2E′)/ΔQ is then 23.3 and 25.9 meV. The Huang–Rhys factors, the corrected energies over those, are 16.6 and 16.4. An emission band's width is √(8 ln 2) S_g ħω_g √(coth(ħω_e/2kT)/S_e), where g is the state that it ends in and e the one that it starts from.

| The carrier comes from or goes to the | Zero-phonon line (eV) | Absorption (eV) | Emission (eV) | Width at 300 K (eV) |
|---|---|---|---|---|
| conduction band | 1.64 − 1.00 = 0.63 | 0.63 + 0.39 = 1.02 ± 0.10 | 0.63 − 0.43 = 0.21 ± 0.10 | 0.38 |
| valence band | 1.00 | 1.00 + 0.43 = 1.43 ± 0.10 | 1.00 − 0.39 = 0.62 ± 0.10 | 0.33 |

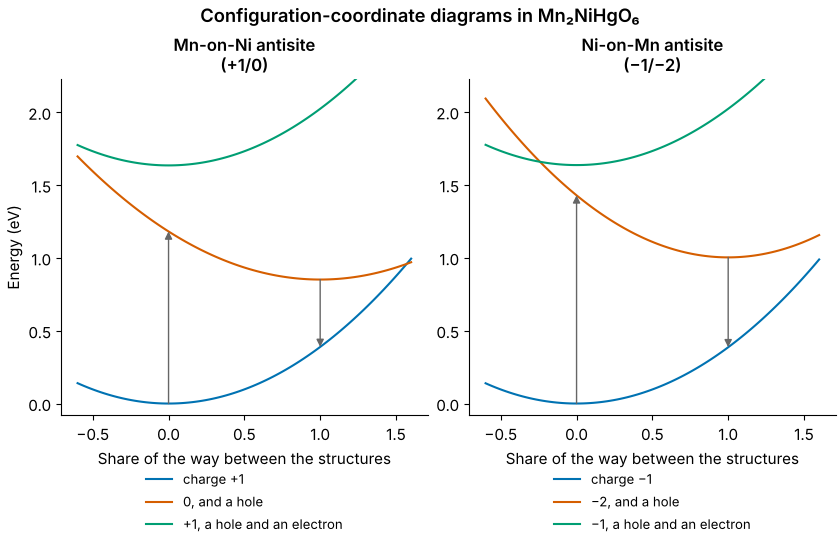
For two transitions that have a band shape, each charge state's energy along the straight line between the two relaxed structures, drawn as a parabola through its two calculated points. The arrow up is absorption of an electron from the valence band into the defect, and any arrow down is emission as a hole is caught. The green curve is the blue one raised by the gap.

### Limits

Only two points fix each parabola, so a large change of structure is described roughly. No transition's strength was calculated, nor the rate at which it would pass without light, so these are where bands would lie and not how bright they would be. An absorption above the gap would be hidden by the crystal's own. The error bars leave out the cell's size and the functional.
